# Simulated properties of K7Na7Tl7Ag7Hg8O18, polymorph S17

The nominal charges in K7Na7Tl7Ag7Hg8O18 are K +1, Na +1, Tl +1, Ag +1, Hg +1 and O -2. A structure search gave the polymorphs and their orderings their names. “The learned potential” is the interatomic potential of that search. Our DFT code, like VASP, is a plane-wave DFT code. These logs supplement a report on the compound, whose other calculations supply the inputs that aren't derived here.

S17, an ordered state, as relaxed in r²SCAN+rVV10 with no U, in fractional coordinates:
P1; a 8.914, b 11.045, c 11.217, α 72.3, β 82.7, γ 80.6
K 0.273 0.727 0.390
K 0.208 0.591 0.168
K 0.341 0.135 0.658
K 0.304 0.107 0.047
K 0.732 0.136 0.481
K 0.588 0.869 0.129
K 0.896 0.686 0.004
Na 0.786 0.092 0.153
Na 0.932 0.144 0.885
Na 0.200 0.295 0.392
Na 0.086 0.080 0.345
Na 0.747 0.942 0.843
Na 0.200 0.689 0.808
Na 0.232 0.434 0.612
Tl 0.457 0.278 0.189
Tl 0.920 0.298 0.602
Tl 0.497 0.418 0.412
Tl 0.983 0.362 0.154
Tl 0.387 0.846 0.906
Tl 0.431 0.005 0.395
Tl 0.580 0.221 0.818
Ag 0.781 0.490 0.304
Ag 0.578 0.511 0.119
Ag 0.393 0.439 0.951
Ag 0.607 0.625 0.848
Ag 0.788 0.509 0.686
Ag 0.697 0.359 0.955
Ag 0.986 0.539 0.459
Hg 0.068 0.900 0.071
Hg 0.027 0.976 0.650
Hg 0.478 0.538 0.688
Hg 0.640 0.838 0.625
Hg 0.893 0.823 0.321
Hg 0.983 0.687 0.629
Hg 0.642 0.669 0.449
Hg 0.097 0.390 0.861
O 0.279 0.845 0.128
O 0.100 0.273 0.752
O 0.608 0.706 0.000
O 0.479 0.349 0.626
O 0.912 0.261 0.028
O 0.494 0.025 0.871
O 0.137 0.502 0.967
O 0.074 0.142 0.525
O 0.457 0.213 0.402
O 0.921 0.664 0.258
O 0.883 0.992 0.350
O 0.972 0.813 0.770
O 0.206 0.240 0.211
O 0.253 0.626 0.637
O 0.533 0.078 0.197
O 0.247 0.487 0.400
O 0.859 0.954 0.018
O 0.801 0.141 0.719
K has 3 to 5 O at 2.55–3.03 Å; Na has 3 or 4 O at 2.18–2.47 Å; Tl has 2 or 3 O at 2.17–2.58 Å; Ag has 0 to 2 O at 2.14–2.36 Å; Hg has 0 to 2 O at 1.97–3.07 Å (uncounted ones from 2.57); Ag–Ag contacts of 2.71–2.75 Å.
By those neighbours, the K polyhedra share corners, edges and faces with one another and form chains; the Na polyhedra share corners and edges with one another and form sheets; the Tl polyhedra share corners and edges with one another and form isolated groups; the Ag polyhedra share corners with one another and form isolated groups; the Hg polyhedra share corners with one another and form isolated groups. All the bonds between cations and anions together form isolated groups and a three-dimensional network.

A calculation below may use another cell or other axes, or relax the structure again.

## Charges and bonding of K7Na7Tl7Ag7Hg8O18 in polymorph S17

It is one ordered structure, in space group P1.

Bader's analysis divides space at the surfaces across which the electron density has no gradient, so that each nucleus has a basin. The basins were found in the density of all electrons, rebuilt from the projector-augmented waves, with the weights of Yu and Trinkle in critic2. The smooth valence density was then added up in them, since a grid can't resolve the cusps at the nuclei.

The cell has 54 atoms, and these vectors in Å, which fix the axes x, y and z and all fractional coordinates: a₁ = (8.9140, 0.0344, -0.0213); a₂ = (1.7685, 10.9024, -0.0026); a₃ = (1.4402, 3.2202, 10.6477). The density is that of r²SCAN+rVV10 in VASP at 600 eV, on a 2×2×2 mesh of k-points, and is tabulated on a grid of 150×192×192 points.

```
       N       E                     dE             d eps       ncg     rms          rms(c)
DAV:   1    -0.111734465260E+04   -0.11173E+04   -0.11589E+01  7736   0.168E+01    0.453E+00
DAV:   2    -0.111714861049E+04    0.19604E+00   -0.13010E+00  9496   0.696E+00    0.218E+00
DAV:   3    -0.111714148862E+04    0.71219E-02   -0.19584E-01  9944   0.241E+00    0.126E+00
DAV:   4    -0.111713813980E+04    0.33488E-02   -0.33033E-02  9168   0.992E-01    0.446E-01
DAV:   5    -0.111713728083E+04    0.85896E-03   -0.52714E-03  9976   0.392E-01    0.192E-01
DAV:   6    -0.111713727112E+04    0.97143E-05   -0.10728E-03  9352   0.159E-01    0.145E-01
DAV:   7    -0.111713719099E+04    0.80128E-04   -0.19200E-04  7536   0.627E-02    0.574E-02
DAV:   8    -0.111713713301E+04    0.57983E-04   -0.45311E-05  4768   0.433E-02    0.107E-02
DAV:   9    -0.111713712719E+04    0.58138E-05   -0.15802E-05  3624   0.273E-02
   1 F= -.11171371E+04 E0= -.11171371E+04  d E =-.104647E-45
```

This is critic2's table, with the atoms in order of atomic number. Volumes are in bohr³, each of 0.14818 Å³. The last column has the valence electrons in each basin, and the columns cp, ncp and mult, which label the sites, aren't used. Nor are Pop and Lap, the sums of the whole density and its Laplacian, which the cusps spoil.

```
* Integrated atomic properties
# Integrable properties 1 to 4
# Id   cp   ncp   Name  Z   mult     Volume            Pop             Lap          electrons
  1    1    1      O    8   --   1.21120647E+02  9.11572398E+00  5.92417095E-01  7.11944906E+00
  2    2    2      O    8   --   1.15880715E+02  9.13012994E+00 -1.30131071E+00  7.13840469E+00
  3    3    3      O    8   --   1.02973621E+02  9.13868781E+00 -9.15667013E+00  7.14289204E+00
  4    4    4      O    8   --   1.05634261E+02  9.20298392E+00 -1.05867681E+01  7.16536654E+00
  5    5    5      O    8   --   1.13290729E+02  9.18946011E+00  9.63463817E-03  7.19152950E+00
  6    6    6      O    8   --   1.17707898E+02  9.30702277E+00  1.80860378E+00  7.25218255E+00
  7    7    7      O    8   --   1.01767041E+02  9.07640919E+00 -1.38258894E-01  7.10106444E+00
  8    8    8      O    8   --   1.06173268E+02  9.18643346E+00  4.79236446E-01  7.14335104E+00
  9    9    9      O    8   --   1.01082467E+02  9.21292206E+00  1.25737830E+01  7.21474113E+00
  10   10   10     O    8   --   9.63993971E+01  9.04430107E+00 -4.54947355E-01  7.05753382E+00
  11   11   11     O    8   --   1.34329837E+02  9.13320150E+00 -5.97158755E+00  7.15297185E+00
  12   12   12     O    8   --   1.07742343E+02  9.13490497E+00 -3.74832188E-01  7.09287291E+00
  13   13   13     O    8   --   1.11609637E+02  9.25169266E+00 -4.96588056E-01  7.24581128E+00
  14   14   14     O    8   --   1.13022780E+02  9.19967812E+00 -1.02087633E+00  7.17316519E+00
  15   15   15     O    8   --   1.12032917E+02  9.25924956E+00  6.68385433E-01  7.20609067E+00
  16   16   16     O    8   --   1.07022080E+02  9.28307616E+00 -1.09171773E-01  7.27724900E+00
  17   17   17     O    8   --   1.15429875E+02  9.15623268E+00 -8.75003145E-01  7.15794090E+00
  18   18   18     O    8   --   1.03599524E+02  9.26578469E+00 -3.50811895E+00  7.20138217E+00
  19   19   19     Na   11  --   5.94796401E+01  1.01319078E+01  1.07815344E-01  6.15162124E+00
  20   20   20     Na   11  --   5.80871646E+01  1.01965401E+01 -3.28464467E-01  6.15678276E+00
  21   21   21     Na   11  --   5.55478269E+01  1.01753032E+01 -5.65191699E-01  6.16305156E+00
  22   22   22     Na   11  --   6.63705091E+01  1.01364334E+01 -1.05928799E-01  6.15953601E+00
  23   23   23     Na   11  --   5.79649687E+01  1.02768696E+01 -1.00287190E+01  6.14275619E+00
  24   24   24     Na   11  --   6.04086167E+01  1.01860816E+01  1.17748973E+00  6.16460696E+00
  25   25   25     Na   11  --   5.12221641E+01  1.01207709E+01 -6.40355714E-01  6.17052010E+00
  26   26   26     K    19  --   1.39156765E+02  1.81472094E+01 -6.27828494E-01  8.19586125E+00
  27   27   27     K    19  --   1.28456173E+02  1.80053420E+01  8.55160471E-01  8.19457031E+00
  28   28   28     K    19  --   1.35481174E+02  1.84382451E+01 -2.99724163E+00  8.18059400E+00
  29   29   29     K    19  --   1.32911385E+02  1.77873961E+01 -9.57437204E-02  8.19167352E+00
  30   30   30     K    19  --   1.34560555E+02  1.80350930E+01  9.42245696E+00  8.18757469E+00
  31   31   31     K    19  --   1.30974344E+02  1.81304877E+01 -4.86876399E+00  8.17539640E+00
  32   32   32     K    19  --   1.26813639E+02  1.78683726E+01  1.22617495E-01  8.18695902E+00
  33   33   33     Ag   47  --   1.55505359E+02  4.54936567E+01  7.39821091E-02  1.88552996E+01
  34   34   34     Ag   47  --   1.51192987E+02  4.81065695E+01  3.11265267E+00  1.87938040E+01
  35   35   35     Ag   47  --   1.38048079E+02  4.61053474E+01 -2.51916548E+00  1.87729843E+01
  36   36   36     Ag   47  --   1.35982224E+02  7.60949131E+01  1.84580528E+01  1.87877264E+01
  37   37   37     Ag   47  --   1.34306010E+02  4.60011774E+01 -1.67370966E+01  1.88789105E+01
  38   38   38     Ag   47  --   1.40142720E+02  4.51728325E+01  2.26347867E-02  1.87845714E+01
  39   39   39     Ag   47  --   1.28456159E+02  4.54024324E+01  1.31146304E+00  1.87168926E+01
  40   40   40     Hg   80  --   1.77721944E+02  7.77962197E+01  1.37297620E+00  1.93392374E+01
  41   41   41     Hg   80  --   1.91291790E+02  7.83414834E+01 -1.08975487E+00  1.92424104E+01
  42   42   42     Hg   80  --   1.45555769E+02  7.96203132E+01 -5.35201233E+00  1.96258898E+01
  43   43   43     Hg   80  --   2.24891130E+02  3.25502458E+02 -9.82697272E+00  2.00973908E+01
  44   44   44     Hg   80  --   1.55309569E+02  7.86780959E+01  1.04020263E+01  1.93146371E+01
  45   45   45     Hg   80  --   1.73174826E+02  7.68884293E+01  8.75531318E-02  1.97868415E+01
  46   46   46     Hg   80  --   1.93605370E+02  7.67147991E+01  3.10086143E+01  2.00751243E+01
  47   47   47     Hg   80  --   1.57928324E+02  7.55506133E+01  1.33318854E+00  1.92430684E+01
  48   48   48     Tl   81  --   1.47440135E+02  7.59547474E+01  1.35486820E+00  1.41745847E+01
  49   49   49     Tl   81  --   1.55361862E+02  7.84219675E+01  7.91636779E-02  1.42363185E+01
  50   50   50     Tl   81  --   1.58808836E+02  7.64665468E+01 -2.62634692E+00  1.42445080E+01
  51   51   51     Tl   81  --   1.87334589E+02  7.45149940E+01 -2.07914351E-02  1.43242688E+01
  52   52   52     Tl   81  --   2.08807721E+02  7.98270179E+01  2.93585773E+00  1.44823525E+01
  53   53   53     Tl   81  --   2.26232537E+02  7.90002250E+01 -5.57403192E+00  1.44881571E+01
  54   54   54     Tl   81  --   1.69308961E+02  7.95397143E+01 -1.37209100E+00  1.42795172E+01
------------------------------------------------------------------------------------------------
  Sum                            6.98066087E+03  2.12811850E+03  1.04247055E-10  6.17999998E+02
```

critic2 took 23.1 s, reading the grids included, with 16 threads (AMD EPYC).

The basins hold 618.000 of the cell's 618 valence electrons, and fill 1034.43 of its 1034.43 Å³. An atom's charge is the valence count that the calculation gives it, less the electrons N in its basin. Its radius is that of a sphere of the basin's volume.

| Site | Atoms | Fractional position | Valence | N | Charge (e) | Volume (Å³) | Radius (Å) |
| --- | --- | --- | --- | --- | --- | --- | --- |
| K1 | 1 | 0.273 0.727 0.390 | 9 | 8.196 | +0.804 | 20.62 | 1.70 |
| K2 | 1 | 0.208 0.591 0.168 | 9 | 8.195 | +0.805 | 19.04 | 1.66 |
| K3 | 1 | 0.341 0.135 0.658 | 9 | 8.181 | +0.819 | 20.08 | 1.69 |
| K4 | 1 | 0.304 0.107 0.047 | 9 | 8.192 | +0.808 | 19.70 | 1.68 |
| K5 | 1 | 0.732 0.136 0.481 | 9 | 8.188 | +0.812 | 19.94 | 1.68 |
| K6 | 1 | 0.588 0.869 0.129 | 9 | 8.175 | +0.825 | 19.41 | 1.67 |
| K7 | 1 | 0.896 0.686 0.004 | 9 | 8.187 | +0.813 | 18.79 | 1.65 |
| Na1 | 1 | 0.786 0.092 0.153 | 7 | 6.152 | +0.848 | 8.81 | 1.28 |
| Na2 | 1 | 0.932 0.144 0.885 | 7 | 6.157 | +0.843 | 8.61 | 1.27 |
| Na3 | 1 | 0.200 0.295 0.392 | 7 | 6.163 | +0.837 | 8.23 | 1.25 |
| Na4 | 1 | 0.086 0.080 0.345 | 7 | 6.160 | +0.840 | 9.84 | 1.33 |
| Na5 | 1 | 0.747 0.942 0.843 | 7 | 6.143 | +0.857 | 8.59 | 1.27 |
| Na6 | 1 | 0.200 0.689 0.808 | 7 | 6.165 | +0.835 | 8.95 | 1.29 |
| Na7 | 1 | 0.232 0.434 0.612 | 7 | 6.170 | +0.830 | 7.59 | 1.22 |
| Tl1 | 1 | 0.457 0.278 0.189 | 15 | 14.175 | +0.825 | 21.85 | 1.73 |
| Tl2 | 1 | 0.920 0.298 0.602 | 15 | 14.236 | +0.764 | 23.02 | 1.76 |
| Tl3 | 1 | 0.497 0.418 0.412 | 15 | 14.245 | +0.755 | 23.53 | 1.78 |
| Tl4 | 1 | 0.983 0.362 0.154 | 15 | 14.324 | +0.676 | 27.76 | 1.88 |
| Tl5 | 1 | 0.387 0.846 0.906 | 15 | 14.482 | +0.518 | 30.94 | 1.95 |
| Tl6 | 1 | 0.431 0.005 0.395 | 15 | 14.488 | +0.512 | 33.52 | 2.00 |
| Tl7 | 1 | 0.580 0.221 0.818 | 15 | 14.280 | +0.720 | 25.09 | 1.82 |
| Ag1 | 1 | 0.781 0.490 0.304 | 19 | 18.855 | +0.145 | 23.04 | 1.77 |
| Ag2 | 1 | 0.578 0.511 0.119 | 19 | 18.794 | +0.206 | 22.40 | 1.75 |
| Ag3 | 1 | 0.393 0.439 0.951 | 19 | 18.773 | +0.227 | 20.46 | 1.70 |
| Ag4 | 1 | 0.607 0.625 0.848 | 19 | 18.788 | +0.212 | 20.15 | 1.69 |
| Ag5 | 1 | 0.788 0.509 0.686 | 19 | 18.879 | +0.121 | 19.90 | 1.68 |
| Ag6 | 1 | 0.697 0.359 0.955 | 19 | 18.785 | +0.215 | 20.77 | 1.71 |
| Ag7 | 1 | 0.986 0.539 0.459 | 19 | 18.717 | +0.283 | 19.04 | 1.66 |
| Hg1 | 1 | 0.068 0.900 0.071 | 20 | 19.339 | +0.661 | 26.34 | 1.85 |
| Hg2 | 1 | 0.027 0.976 0.650 | 20 | 19.242 | +0.758 | 28.35 | 1.89 |
| Hg3 | 1 | 0.478 0.538 0.688 | 20 | 19.626 | +0.374 | 21.57 | 1.73 |
| Hg4 | 1 | 0.640 0.838 0.625 | 20 | 20.097 | -0.097 | 33.33 | 2.00 |
| Hg5 | 1 | 0.893 0.823 0.321 | 20 | 19.315 | +0.685 | 23.01 | 1.76 |
| Hg6 | 1 | 0.983 0.687 0.629 | 20 | 19.787 | +0.213 | 25.66 | 1.83 |
| Hg7 | 1 | 0.642 0.669 0.449 | 20 | 20.075 | -0.075 | 28.69 | 1.90 |
| Hg8 | 1 | 0.097 0.390 0.861 | 20 | 19.243 | +0.757 | 23.40 | 1.77 |
| O1 | 1 | 0.279 0.845 0.128 | 6 | 7.119 | -1.119 | 17.95 | 1.62 |
| O2 | 1 | 0.100 0.273 0.752 | 6 | 7.138 | -1.138 | 17.17 | 1.60 |
| O3 | 1 | 0.608 0.706 0.000 | 6 | 7.143 | -1.143 | 15.26 | 1.54 |
| O4 | 1 | 0.479 0.349 0.626 | 6 | 7.165 | -1.165 | 15.65 | 1.55 |
| O5 | 1 | 0.912 0.261 0.028 | 6 | 7.191 | -1.191 | 16.79 | 1.59 |
| O6 | 1 | 0.494 0.025 0.871 | 6 | 7.252 | -1.252 | 17.44 | 1.61 |
| O7 | 1 | 0.137 0.502 0.967 | 6 | 7.101 | -1.101 | 15.08 | 1.53 |
| O8 | 1 | 0.074 0.142 0.525 | 6 | 7.143 | -1.143 | 15.73 | 1.55 |
| O9 | 1 | 0.457 0.213 0.402 | 6 | 7.215 | -1.215 | 14.98 | 1.53 |
| O10 | 1 | 0.921 0.664 0.258 | 6 | 7.058 | -1.058 | 14.28 | 1.51 |
| O11 | 1 | 0.883 0.992 0.350 | 6 | 7.153 | -1.153 | 19.91 | 1.68 |
| O12 | 1 | 0.972 0.813 0.770 | 6 | 7.093 | -1.093 | 15.97 | 1.56 |
| O13 | 1 | 0.206 0.240 0.211 | 6 | 7.246 | -1.246 | 16.54 | 1.58 |
| O14 | 1 | 0.253 0.626 0.637 | 6 | 7.173 | -1.173 | 16.75 | 1.59 |
| O15 | 1 | 0.533 0.078 0.197 | 6 | 7.206 | -1.206 | 16.60 | 1.58 |
| O16 | 1 | 0.247 0.487 0.400 | 6 | 7.277 | -1.277 | 15.86 | 1.56 |
| O17 | 1 | 0.859 0.954 0.018 | 6 | 7.158 | -1.158 | 17.10 | 1.60 |
| O18 | 1 | 0.801 0.141 0.719 | 6 | 7.201 | -1.201 | 15.35 | 1.54 |

For an error bar the charges were found again in r²SCAN with lighter settings: 500 eV, a 1×1×1 mesh, a grid of 128×160×160 points and no rVV10.

```
* Integrated atomic properties
# Integrable properties 1 to 4
# Id   cp   ncp   Name  Z   mult     Volume            Pop             Lap          electrons
  1    1    1      O    8   --   1.20997855E+02  9.08445858E+00 -3.76654495E-01  7.11985899E+00
  2    2    2      O    8   --   1.15886661E+02  9.11198865E+00 -9.02613006E-01  7.14088094E+00
  3    3    3      O    8   --   1.02965928E+02  9.23737483E+00 -7.02124281E+00  7.14702509E+00
  4    4    4      O    8   --   1.05329484E+02  9.17758278E+00 -9.72690027E+00  7.15374528E+00
  5    5    5      O    8   --   1.13000987E+02  9.16202136E+00  1.20758466E+00  7.18922706E+00
  6    6    6      O    8   --   1.17544526E+02  9.27193876E+00 -6.57394594E-01  7.25373799E+00
  7    7    7      O    8   --   1.01551124E+02  9.06455707E+00 -7.39523467E-01  7.10216190E+00
  8    8    8      O    8   --   1.06027833E+02  9.13332194E+00  9.16845275E-03  7.14411413E+00
  9    9    9      O    8   --   1.00759948E+02  9.17950766E+00  6.00134676E+00  7.20934504E+00
  10   10   10     O    8   --   9.63181203E+01  9.06563738E+00 -1.31733221E+00  7.05853983E+00
  11   11   11     O    8   --   1.34017703E+02  9.22362229E+00  4.41672345E+00  7.15039027E+00
  12   12   12     O    8   --   1.07444963E+02  9.07801203E+00  1.02628819E+00  7.08763180E+00
  13   13   13     O    8   --   1.11794099E+02  9.22972925E+00 -2.30925347E-01  7.25849443E+00
  14   14   14     O    8   --   1.13918675E+02  9.21606918E+00 -5.04051375E-01  7.21157893E+00
  15   15   15     O    8   --   1.11732541E+02  9.17013902E+00  3.99352583E-01  7.20234969E+00
  16   16   16     O    8   --   1.07128016E+02  9.29690575E+00 -9.06684277E-01  7.28565129E+00
  17   17   17     O    8   --   1.15458173E+02  9.17228110E+00  1.28146230E+00  7.16036229E+00
  18   18   18     O    8   --   1.03654850E+02  9.17413638E+00 -3.29037119E-02  7.20750685E+00
  19   19   19     Na   11  --   5.96762859E+01  9.99759825E+00 -6.55575705E-03  6.15133472E+00
  20   20   20     Na   11  --   5.82298044E+01  1.00640928E+01 -7.28235936E-01  6.15685870E+00
  21   21   21     Na   11  --   5.57294637E+01  1.01298475E+01  1.35364773E+00  6.16241830E+00
  22   22   22     Na   11  --   6.66842837E+01  1.04912009E+01  1.15552122E+00  6.15936637E+00
  23   23   23     Na   11  --   5.80596630E+01  1.00622180E+01  7.47138327E-01  6.14248544E+00
  24   24   24     Na   11  --   6.07159929E+01  1.00685324E+01 -5.16517769E-02  6.16501988E+00
  25   25   25     Na   11  --   5.13900140E+01  1.01234211E+01  9.41951848E-01  6.17177756E+00
  26   26   26     K    19  --   1.39474298E+02  1.78119909E+01 -2.16518202E+00  8.19619489E+00
  27   27   27     K    19  --   1.28435864E+02  1.75851162E+01 -4.31286430E+00  8.19325383E+00
  28   28   28     K    19  --   1.35529005E+02  1.75203634E+01  2.12775833E-01  8.17842562E+00
  29   29   29     K    19  --   1.33187248E+02  1.79955864E+01  6.01111294E-01  8.19096126E+00
  30   30   30     K    19  --   1.34956405E+02  1.82914109E+01  1.41985449E+00  8.18715468E+00
  31   31   31     K    19  --   1.30900444E+02  1.77915070E+01  2.76921176E+00  8.17413161E+00
  32   32   32     K    19  --   1.26942263E+02  1.75688622E+01  2.05531097E-01  8.18624381E+00
  33   33   33     Ag   47  --   1.55026604E+02  4.59605231E+01  1.11933125E+00  1.88467680E+01
  34   34   34     Ag   47  --   1.51377907E+02  6.42196516E+01  2.15471018E+00  1.87978968E+01
  35   35   35     Ag   47  --   1.38119129E+02  4.51355675E+01  3.30069807E+00  1.87704336E+01
  36   36   36     Ag   47  --   1.35896597E+02  4.53737533E+01  3.31655864E+00  1.87883884E+01
  37   37   37     Ag   47  --   1.33410599E+02  4.56090446E+01 -1.24794911E+00  1.88475632E+01
  38   38   38     Ag   47  --   1.40616677E+02  4.52869467E+01 -1.85966597E+00  1.87879594E+01
  39   39   39     Ag   47  --   1.28307548E+02  4.51281510E+01 -1.42795805E+00  1.87087148E+01
  40   40   40     Hg   80  --   1.77933594E+02  7.59182942E+01 -1.82359355E+00  1.93384002E+01
  41   41   41     Hg   80  --   1.91397937E+02  7.65531114E+01 -1.01804894E+00  1.92392545E+01
  42   42   42     Hg   80  --   1.44847494E+02  8.59107472E+01  7.97472159E-01  1.96106948E+01
  43   43   43     Hg   80  --   2.24543378E+02  9.87678354E+01  1.41749687E+01  2.00951565E+01
  44   44   44     Hg   80  --   1.55099973E+02  7.62485928E+01 -1.15380067E+00  1.93164153E+01
  45   45   45     Hg   80  --   1.73689609E+02  7.89194467E+01 -1.30245901E-01  1.98007822E+01
  46   46   46     Hg   80  --   1.93894062E+02  9.16953457E+01 -3.39194883E+00  2.00800461E+01
  47   47   47     Hg   80  --   1.58024554E+02  7.39093702E+01  1.20132840E+00  1.92436868E+01
  48   48   48     Tl   81  --   1.47155776E+02  7.37430068E+01  8.43369608E-01  1.41719323E+01
  49   49   49     Tl   81  --   1.55158545E+02  7.89141920E+01 -7.20417500E-01  1.42350351E+01
  50   50   50     Tl   81  --   1.58548489E+02  7.93094423E+01  5.02388260E+00  1.42403808E+01
  51   51   51     Tl   81  --   1.88048326E+02  8.05451939E+01 -8.64510515E-01  1.43384510E+01
  52   52   52     Tl   81  --   2.08487681E+02  7.48313653E+01 -6.27989604E-02  1.44740529E+01
  53   53   53     Tl   81  --   2.26466383E+02  8.65065397E+01 -1.31553596E+01  1.44938446E+01
  54   54   54     Tl   81  --   1.69167481E+02  7.62995677E+01  8.56023423E-01  1.42759190E+01
------------------------------------------------------------------------------------------------
  Sum                            6.98066087E+03  1.90533672E+03 -1.00081055E-11  6.18000005E+02
```

critic2 took 13.0 s, reading the grids included, with 16 threads (AMD EPYC).

Then they were found with those settings in the hybrid HSE06.

```
       N       E                     dE             d eps       ncg     rms          rms(c)
DAV:   1    -0.210029037103E+03   -0.21003E+03   -0.70634E+00   912   0.946E+00    0.376E+00
DAV:   2    -0.210157968534E+03   -0.12893E+00   -0.92269E-01  1136   0.421E+00    0.373E+00
DAV:   3    -0.210149865670E+03    0.81029E-02   -0.92977E-02  1152   0.129E+00    0.283E+00
DAV:   4    -0.210142891313E+03    0.69744E-02   -0.13967E-02   800   0.557E-01    0.206E+00
DAV:   5    -0.210139300014E+03    0.35913E-02   -0.38458E-03   512   0.289E-01    0.149E+00
DAV:   6    -0.210137530077E+03    0.17699E-02   -0.28921E-03   480   0.217E-01    0.109E+00
DAV:   7    -0.210136645431E+03    0.88465E-03   -0.14286E-03   416   0.196E-01    0.795E-01
DAV:   8    -0.210136206177E+03    0.43925E-03   -0.12276E-03   384   0.181E-01    0.581E-01
DAV:   9    -0.210136017825E+03    0.18835E-03   -0.10412E-03   384   0.169E-01    0.425E-01
DAV:  10    -0.210135957163E+03    0.60661E-04   -0.87499E-04   384   0.151E-01    0.309E-01
DAV:  11    -0.210135955483E+03    0.16803E-05   -0.68797E-04   384   0.138E-01    0.225E-01
DAV:  12    -0.210135978503E+03   -0.23020E-04   -0.54941E-04   384   0.119E-01    0.163E-01
DAV:  13    -0.210136008573E+03   -0.30069E-04   -0.42455E-04   384   0.108E-01    0.118E-01
DAV:  14    -0.210136038039E+03   -0.29467E-04   -0.33108E-04   384   0.920E-02
   1 F= -.21013604E+03 E0= -.21013604E+03  d E =-.450954E-95
```

```
* Integrated atomic properties
# Integrable properties 1 to 4
# Id   cp   ncp   Name  Z   mult     Volume            Pop             Lap          electrons
  1    1    1      O    8   --   1.21834602E+02  9.10967130E+00 -3.02730897E-01  7.14493086E+00
  2    2    2      O    8   --   1.16607751E+02  9.13417501E+00 -1.05405421E+00  7.16276714E+00
  3    3    3      O    8   --   1.03754101E+02  9.26264561E+00 -6.72309848E+00  7.17222011E+00
  4    4    4      O    8   --   1.06245678E+02  9.20892591E+00 -1.01824085E+01  7.18476691E+00
  5    5    5      O    8   --   1.14010731E+02  9.18785900E+00  1.31755385E+00  7.21477426E+00
  6    6    6      O    8   --   1.18051830E+02  9.29336188E+00 -6.14256979E-01  7.27503217E+00
  7    7    7      O    8   --   1.02255870E+02  9.08897109E+00 -7.51890442E-01  7.12617163E+00
  8    8    8      O    8   --   1.06651472E+02  9.15722526E+00 -7.61045666E-03  7.16779796E+00
  9    9    9      O    8   --   1.01362236E+02  9.20393075E+00  6.70733832E+00  7.23330702E+00
  10   10   10     O    8   --   9.70253809E+01  9.09020565E+00 -1.27578844E+00  7.08269693E+00
  11   11   11     O    8   --   1.34852370E+02  9.24644562E+00  4.21823359E+00  7.17304759E+00
  12   12   12     O    8   --   1.08250485E+02  9.10378553E+00  4.86973967E-01  7.11331981E+00
  13   13   13     O    8   --   1.12497655E+02  9.25516614E+00 -3.21039264E-01  7.28352477E+00
  14   14   14     O    8   --   1.14852986E+02  9.24920657E+00 -4.33279531E-01  7.24448258E+00
  15   15   15     O    8   --   1.12362747E+02  9.19532642E+00  1.73039675E-01  7.22717507E+00
  16   16   16     O    8   --   1.07536607E+02  9.31662665E+00 -9.30463667E-01  7.30482058E+00
  17   17   17     O    8   --   1.15907100E+02  9.18917338E+00  1.31006318E+00  7.17735114E+00
  18   18   18     O    8   --   1.04399115E+02  9.20027516E+00 -9.17833019E-02  7.23343998E+00
  19   19   19     Na   11  --   5.98734662E+01  9.99921024E+00  6.11067068E-02  6.15291270E+00
  20   20   20     Na   11  --   5.84710372E+01  1.00658555E+01 -6.59136510E-01  6.15862704E+00
  21   21   21     Na   11  --   5.58623813E+01  1.01317306E+01  1.39327015E+00  6.16405512E+00
  22   22   22     Na   11  --   6.70371655E+01  1.04941858E+01  1.33413952E+00  6.16221551E+00
  23   23   23     Na   11  --   5.82549305E+01  1.00640983E+01  8.77078569E-01  6.14442897E+00
  24   24   24     Na   11  --   6.09170021E+01  1.00728176E+01 -2.49821056E-02  6.16918276E+00
  25   25   25     Na   11  --   5.15007559E+01  1.01258009E+01  9.00015385E-01  6.17383496E+00
  26   26   26     K    19  --   1.39910817E+02  1.78120145E+01 -2.50889889E+00  8.19605771E+00
  27   27   27     K    19  --   1.28608601E+02  1.75815858E+01 -4.42870815E+00  8.18955559E+00
  28   28   28     K    19  --   1.35700364E+02  1.75179144E+01  4.30214354E-01  8.17617060E+00
  29   29   29     K    19  --   1.33515195E+02  1.79924076E+01  6.45592769E-01  8.18815597E+00
  30   30   30     K    19  --   1.35315815E+02  1.82901390E+01  1.33784223E+00  8.18593762E+00
  31   31   31     K    19  --   1.31101344E+02  1.77891545E+01  2.66029257E+00  8.17203241E+00
  32   32   32     K    19  --   1.27102532E+02  1.75659749E+01  2.85546637E-01  8.18364276E+00
  33   33   33     Ag   47  --   1.55291694E+02  4.59721750E+01  9.10291785E-01  1.88578228E+01
  34   34   34     Ag   47  --   1.50822469E+02  6.42201464E+01  2.08762590E+00  1.87980388E+01
  35   35   35     Ag   47  --   1.37885343E+02  4.51373524E+01  3.14272069E+00  1.87716979E+01
  36   36   36     Ag   47  --   1.35988598E+02  4.53888802E+01  3.37759664E+00  1.88030034E+01
  37   37   37     Ag   47  --   1.33763712E+02  4.56233860E+01 -5.01062431E-01  1.88612794E+01
  38   38   38     Ag   47  --   1.40510567E+02  4.52917093E+01 -1.94797574E+00  1.87921199E+01
  39   39   39     Ag   47  --   1.28287779E+02  4.51392119E+01 -1.40354083E+00  1.87193637E+01
  40   40   40     Hg   80  --   1.76108895E+02  7.58845610E+01 -1.65598109E+00  1.93055863E+01
  41   41   41     Hg   80  --   1.89157038E+02  7.65151891E+01 -1.25508435E+00  1.92024536E+01
  42   42   42     Hg   80  --   1.43542293E+02  8.58716589E+01  2.23026141E+00  1.95719290E+01
  43   43   43     Hg   80  --   2.24158782E+02  9.87458165E+01  1.23320040E+01  2.00741582E+01
  44   44   44     Hg   80  --   1.53906722E+02  7.62227918E+01 -1.42222193E+00  1.92907556E+01
  45   45   45     Hg   80  --   1.72526364E+02  7.88799682E+01 -1.93432695E-01  1.97619476E+01
  46   46   46     Hg   80  --   1.93257184E+02  9.16678947E+01 -2.90181666E+00  2.00532063E+01
  47   47   47     Hg   80  --   1.56453907E+02  7.38706489E+01  1.30592784E+00  1.92053531E+01
  48   48   48     Tl   81  --   1.45726961E+02  7.36993819E+01  1.01307366E+00  1.41286624E+01
  49   49   49     Tl   81  --   1.54108252E+02  7.88751899E+01 -5.36632868E-01  1.41964797E+01
  50   50   50     Tl   81  --   1.57826250E+02  7.92796980E+01  4.32238252E+00  1.42107452E+01
  51   51   51     Tl   81  --   1.86917327E+02  8.05070495E+01 -7.78728539E-01  1.43007297E+01
  52   52   52     Tl   81  --   2.08575010E+02  7.48038887E+01 -6.21037110E-02  1.44475112E+01
  53   53   53     Tl   81  --   2.26072861E+02  8.64794852E+01 -1.26592681E+01  1.44675206E+01
  54   54   54     Tl   81  --   1.68142733E+02  7.62643488E+01  7.67792904E-01  1.42412039E+01
------------------------------------------------------------------------------------------------
  Sum                            6.98066087E+03  1.90533630E+03 -5.04896125E-12  6.18000005E+02
```

The error bar is the root of the sum of the squares of the two changes in each element's mean. It covers the settings and the choice between these two functionals, and not the choice of how to divide space.

| Element | First run (e) | Lighter settings (e) | HSE06 (e) | ± |
| --- | --- | --- | --- | --- |
| K | +0.812 | +0.813 | +0.815 | 0.002 |
| Na | +0.842 | +0.842 | +0.839 | 0.002 |
| Tl | +0.681 | +0.681 | +0.715 | 0.034 |
| Ag | +0.201 | +0.207 | +0.200 | 0.010 |
| Hg | +0.409 | +0.409 | +0.442 | 0.032 |
| O | -1.169 | -1.171 | -1.196 | 0.025 |

Hirshfeld's rule divides space otherwise. It shares the density at each point among the atoms in proportion to their free, neutral densities, and usually gives smaller charges. Here it was applied to the smooth valence density of the first run.

```
* Integrated atomic properties
# Integrable properties 1 to 4
# Id   cp   ncp   Name  Z   mult     Volume            Pop             Lap          electrons
  1    1    1      O    8   --   7.29064144E+01  8.43535623E+00 -1.78913236E+00  6.43763589E+00
  2    2    2      O    8   --   6.80741564E+01  8.40991019E+00 -1.83845781E+00  6.41623381E+00
  3    3    3      O    8   --   6.49896640E+01  8.43494012E+00 -1.80980965E+00  6.43806085E+00
  4    4    4      O    8   --   6.55644691E+01  8.47105892E+00 -1.93554024E+00  6.42936592E+00
  5    5    5      O    8   --   6.66231150E+01  8.44138343E+00 -1.86257197E+00  6.44097016E+00
  6    6    6      O    8   --   6.91056364E+01  8.53882999E+00 -1.98576909E+00  6.47904658E+00
  7    7    7      O    8   --   6.54039484E+01  8.37489918E+00 -1.82670028E+00  6.39844749E+00
  8    8    8      O    8   --   6.53131315E+01  8.44388156E+00 -1.89286558E+00  6.39813218E+00
  9    9    9      O    8   --   6.32901364E+01  8.43887801E+00 -2.06301503E+00  6.43514725E+00
  10   10   10     O    8   --   6.44128626E+01  8.38877710E+00 -1.73289195E+00  6.40164827E+00
  11   11   11     O    8   --   7.57291369E+01  8.45243490E+00 -1.62957868E+00  6.47155267E+00
  12   12   12     O    8   --   6.84883372E+01  8.45860532E+00 -1.71817730E+00  6.41582893E+00
  13   13   13     O    8   --   6.65701222E+01  8.47487381E+00 -1.98341622E+00  6.46466811E+00
  14   14   14     O    8   --   6.95730674E+01  8.51933790E+00 -1.70188002E+00  6.49285571E+00
  15   15   15     O    8   --   6.76136411E+01  8.51127124E+00 -1.94573752E+00  6.45180022E+00
  16   16   16     O    8   --   6.57832548E+01  8.51645134E+00 -1.92039884E+00  6.50860876E+00
  17   17   17     O    8   --   7.00874060E+01  8.43282881E+00 -1.82213849E+00  6.43424690E+00
  18   18   18     O    8   --   6.43261193E+01  8.50634538E+00 -1.97529794E+00  6.43639890E+00
  19   19   19     Na   11  --   1.19985920E+02  1.08126157E+01  1.64457109E+00  6.82817430E+00
  20   20   20     Na   11  --   1.13634277E+02  1.08784813E+01  1.67056920E+00  6.83290901E+00
  21   21   21     Na   11  --   1.02108654E+02  1.08552882E+01  1.52476520E+00  6.83325387E+00
  22   22   22     Na   11  --   1.32547416E+02  1.07738400E+01  1.43764978E+00  6.79172897E+00
  23   23   23     Na   11  --   1.13575477E+02  1.09695583E+01  1.72222350E+00  6.83101630E+00
  24   24   24     Na   11  --   1.25157102E+02  1.08997449E+01  1.64718372E+00  6.87406845E+00
  25   25   25     Na   11  --   9.47415350E+01  1.08456684E+01  1.70312188E+00  6.88887914E+00
  26   26   26     K    19  --   1.95943286E+02  1.87661511E+01  1.76996131E+00  8.80612156E+00
  27   27   27     K    19  --   1.71532163E+02  1.86139092E+01  1.81000114E+00  8.79312716E+00
  28   28   28     K    19  --   1.87752870E+02  1.90238462E+01  1.75784050E+00  8.75382199E+00
  29   29   29     K    19  --   1.81431546E+02  1.83794281E+01  1.75981073E+00  8.77130271E+00
  30   30   30     K    19  --   1.84230906E+02  1.86362249E+01  1.79715055E+00  8.77548256E+00
  31   31   31     K    19  --   1.80997757E+02  1.87322090E+01  1.83990043E+00  8.76852950E+00
  32   32   32     K    19  --   1.75019640E+02  1.84893975E+01  1.95001216E+00  8.80072475E+00
  33   33   33     Ag   47  --   1.50099502E+02  4.54972721E+01 -2.15283681E-01  1.88521827E+01
  34   34   34     Ag   47  --   1.48034473E+02  4.81406445E+01 -1.41012500E-01  1.88238926E+01
  35   35   35     Ag   47  --   1.38399946E+02  4.61530040E+01 -8.76153143E-02  1.88160590E+01
  36   36   36     Ag   47  --   1.37093379E+02  7.61834077E+01  1.22889132E-01  1.88737121E+01
  37   37   37     Ag   47  --   1.35537106E+02  4.60347623E+01 -1.16066218E-01  1.89072941E+01
  38   38   38     Ag   47  --   1.38975799E+02  4.52305238E+01 -5.66002208E-02  1.88377168E+01
  39   39   39     Ag   47  --   1.32693844E+02  4.55214082E+01  1.21850620E-01  1.88316153E+01
  40   40   40     Hg   80  --   1.68524935E+02  7.80049444E+01  1.35500368E-01  1.95541642E+01
  41   41   41     Hg   80  --   1.81965374E+02  7.86111728E+01  3.51962385E-01  1.95173017E+01
  42   42   42     Hg   80  --   1.48194358E+02  7.97371171E+01  2.55676069E-01  1.97466355E+01
  43   43   43     Hg   80  --   1.94673207E+02  3.25245468E+02 -9.05382879E-01  1.98424008E+01
  44   44   44     Hg   80  --   1.62212790E+02  7.89745943E+01  4.23512635E-01  1.96162884E+01
  45   45   45     Hg   80  --   1.67035232E+02  7.68706289E+01  8.21506485E-02  1.97726555E+01
  46   46   46     Hg   80  --   1.72849226E+02  7.64951293E+01 -5.10544002E-01  1.98579135E+01
  47   47   47     Hg   80  --   1.62913162E+02  7.58585279E+01  4.96867261E-01  1.95554122E+01
  48   48   48     Tl   81  --   1.69597264E+02  7.64876493E+01  1.58084847E+00  1.47338474E+01
  49   49   49     Tl   81  --   1.76804896E+02  7.89124950E+01  1.60778760E+00  1.47519785E+01
  50   50   50     Tl   81  --   1.81845655E+02  7.69632909E+01  1.48774111E+00  1.47651453E+01
  51   51   51     Tl   81  --   1.97922519E+02  7.49089286E+01  1.31660732E+00  1.47397972E+01
  52   52   52     Tl   81  --   2.10416435E+02  8.01331783E+01  1.14137928E+00  1.48088990E+01
  53   53   53     Tl   81  --   2.24447800E+02  7.92487213E+01  8.84478083E-01  1.47543357E+01
  54   54   54     Tl   81  --   1.87910796E+02  7.99792073E+01  1.42187160E+00  1.47409614E+01
------------------------------------------------------------------------------------------------
  Sum                            6.98066087E+03  2.12811850E+03 -9.02682995E-09  6.17999998E+02
```

critic2 took 66.9 s, reading the grids included, with 16 threads (AMD EPYC).

| Element | Valence | Mean N | Hirshfeld charge (e) | Bader charge (e) |
| --- | --- | --- | --- | --- |
| K | 9 | 8.781 | +0.219 | +0.812 |
| Na | 7 | 6.840 | +0.160 | +0.842 |
| Tl | 15 | 14.756 | +0.244 | +0.681 |
| Ag | 19 | 18.849 | +0.151 | +0.201 |
| Hg | 20 | 19.683 | +0.317 | +0.409 |
| O | 6 | 6.442 | -0.442 | -1.169 |

The nominal charges are oxidation states that were assumed with the composition, and not calculated, so they need not be this structure's. Against them the mean Bader charges are K +0.81 for +1 (81%), Na +0.84 for +1 (84%), Tl +0.68 for +1 (68%), Ag +0.20 for +1 (20%), Hg +0.41 for +1 (41%) and O -1.17 for -2 (58%).

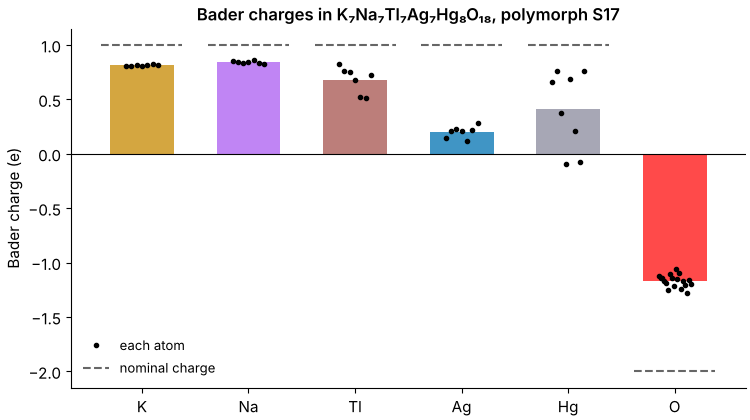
The Bader charge of each atom (dots) and each element's mean (bars), with the assumed nominal charges (dashed).

Neighbours are pairs with no third atom in the sphere that they span, and within 1.2 times either atom's nearest distance, with each distance scaled by the two covalent radii. A contact with under a fifth of the density of the densest one between the same elements is left out, as is one whose line dips twice. Along each pair's straight line the density of all electrons was interpolated, and its least value found. That lies close to the bond critical point of an unbent bond. It is low where closed shells touch, and higher where electrons are shared. Its place divides the distance into two radii.

| Pair | Distance (Å) | In the cell | Least density (e/Å³) | First radius (Å) | Second radius (Å) |
| --- | --- | --- | --- | --- | --- |
| Hg1–O17 | 1.975 | 1 | 0.970 | 1.07 | 0.91 |
| Hg5–O11 | 1.977 | 1 | 0.959 | 1.07 | 0.91 |
| Hg2–O12 | 1.986 | 1 | 0.940 | 1.07 | 0.91 |
| Hg1–O1 | 1.996 | 1 | 0.924 | 1.08 | 0.92 |
| Hg2–O8 | 2.007 | 1 | 0.893 | 1.08 | 0.92 |
| Hg8–O2 | 2.024 | 1 | 0.857 | 1.09 | 0.93 |
| Hg5–O10 | 2.052 | 1 | 0.805 | 1.11 | 0.94 |
| Hg8–O7 | 2.059 | 1 | 0.792 | 1.11 | 0.95 |
| Hg3–O14 | 2.146 | 1 | 0.631 | 1.16 | 0.99 |
| Tl1–O15 | 2.175 | 1 | 0.611 | 1.15 | 1.02 |
| Tl2–O18 | 2.177 | 1 | 0.608 | 1.15 | 1.02 |
| Tl5–O6 | 2.239 | 1 | 0.511 | 1.21 | 1.03 |
| Tl3–O16 | 2.242 | 1 | 0.517 | 1.19 | 1.05 |
| Tl6–O15 | 2.249 | 1 | 0.517 | 1.19 | 1.06 |
| Tl4–O5 | 2.252 | 1 | 0.510 | 1.19 | 1.06 |
| Tl4–O13 | 2.257 | 1 | 0.502 | 1.20 | 1.06 |
| Tl3–O4 | 2.280 | 1 | 0.478 | 1.21 | 1.07 |
| Tl1–O9 | 2.281 | 1 | 0.486 | 1.21 | 1.07 |
| Tl7–O6 | 2.302 | 1 | 0.447 | 1.24 | 1.06 |
| Tl7–O18 | 2.314 | 1 | 0.444 | 1.23 | 1.09 |
| Tl1–O13 | 2.316 | 1 | 0.439 | 1.23 | 1.09 |
| Tl2–O8 | 2.323 | 1 | 0.438 | 1.23 | 1.09 |
| Tl6–O9 | 2.374 | 1 | 0.385 | 1.26 | 1.12 |
| Tl7–O4 | 2.384 | 1 | 0.373 | 1.26 | 1.12 |
| Tl3–O9 | 2.389 | 1 | 0.373 | 1.27 | 1.12 |
| Tl2–O2 | 2.398 | 1 | 0.362 | 1.27 | 1.13 |
| Tl5–O3 | 2.437 | 1 | 0.341 | 1.29 | 1.15 |
| Tl4–O7 | 2.583 | 1 | 0.251 | 1.37 | 1.21 |
| Ag4–O3 | 2.142 | 1 | 0.558 | 1.11 | 1.03 |
| Ag6–O5 | 2.167 | 1 | 0.522 | 1.13 | 1.04 |
| Ag2–O3 | 2.196 | 1 | 0.488 | 1.14 | 1.05 |
| Ag3–O7 | 2.275 | 1 | 0.412 | 1.18 | 1.09 |
| Ag7–O10 | 2.343 | 1 | 0.357 | 1.22 | 1.12 |
| Ag1–O10 | 2.353 | 1 | 0.337 | 1.22 | 1.13 |
| Ag7–O16 | 2.364 | 1 | 0.333 | 1.23 | 1.13 |
| Tl2–Ag7 | 2.766 | 1 | 0.319 | 1.44 | 1.33 |
| Tl1–Ag3 | 2.784 | 1 | 0.296 | 1.45 | 1.34 |
| Tl3–Ag1 | 2.793 | 1 | 0.304 | 1.45 | 1.34 |
| Tl4–Ag1 | 2.808 | 1 | 0.293 | 1.46 | 1.35 |
| Tl2–Ag5 | 2.809 | 1 | 0.278 | 1.46 | 1.35 |
| Tl1–Ag2 | 2.811 | 1 | 0.299 | 1.46 | 1.35 |
| Tl7–Ag6 | 2.848 | 1 | 0.268 | 1.48 | 1.37 |
| Tl5–Ag4 | 3.045 | 1 | 0.166 | 1.55 | 1.49 |
| Tl3–Ag2 | 3.155 | 1 | 0.163 | 1.64 | 1.51 |
| Tl1–Ag6 | 3.159 | 1 | 0.160 | 1.64 | 1.52 |
| Tl7–Ag3 | 3.326 | 1 | 0.131 | 1.76 | 1.56 |
| Ag5–Hg6 | 2.717 | 1 | 0.327 | 1.30 | 1.41 |
| Ag5–Hg3 | 2.723 | 1 | 0.338 | 1.31 | 1.42 |
| Ag4–Hg3 | 2.724 | 1 | 0.342 | 1.31 | 1.42 |
| Ag7–Hg6 | 2.864 | 1 | 0.265 | 1.37 | 1.49 |
| Ag3–Hg3 | 2.872 | 1 | 0.236 | 1.38 | 1.49 |
| Ag4–Hg4 | 2.891 | 1 | 0.230 | 1.42 | 1.47 |
| Ag1–Hg7 | 2.956 | 1 | 0.201 | 1.45 | 1.51 |
| Ag5–Hg7 | 3.032 | 1 | 0.176 | 1.49 | 1.55 |
| Ag7–Hg5 | 3.078 | 1 | 0.161 | 1.48 | 1.60 |
| Ag7–Hg7 | 3.165 | 1 | 0.141 | 1.55 | 1.61 |
| Ag3–Ag6 | 2.710 | 1 | 0.301 | 1.35 | 1.35 |
| Ag4–Ag5 | 2.747 | 1 | 0.280 | 1.37 | 1.37 |
| Ag4–Ag6 | 2.838 | 1 | 0.227 | 1.42 | 1.42 |
| Ag1–Ag2 | 2.853 | 1 | 0.217 | 1.43 | 1.43 |
| Ag2–Ag6 | 2.853 | 1 | 0.219 | 1.43 | 1.43 |
| Ag5–Ag7 | 2.873 | 1 | 0.220 | 1.44 | 1.44 |
| Ag1–Ag7 | 2.885 | 1 | 0.188 | 1.44 | 1.44 |
| Ag2–Ag4 | 2.910 | 1 | 0.191 | 1.46 | 1.46 |
| Ag3–Ag4 | 2.912 | 1 | 0.201 | 1.46 | 1.46 |
| Ag2–Ag3 | 3.009 | 1 | 0.180 | 1.50 | 1.50 |
| Ag5–Ag6 | 3.046 | 1 | 0.157 | 1.52 | 1.52 |
| Hg3–Hg7 | 2.958 | 1 | 0.232 | 1.48 | 1.48 |
| Hg1–Hg5 | 2.977 | 1 | 0.210 | 1.49 | 1.49 |
| Hg5–Hg7 | 2.986 | 1 | 0.216 | 1.49 | 1.49 |
| Hg4–Hg7 | 3.105 | 1 | 0.178 | 1.55 | 1.55 |
| Na4–O11 | 2.182 | 1 | 0.212 | 0.98 | 1.20 |
| Na6–O14 | 2.210 | 1 | 0.206 | 0.99 | 1.22 |
| Na3–O8 | 2.243 | 1 | 0.171 | 1.03 | 1.21 |
| Na7–O4 | 2.250 | 1 | 0.187 | 1.01 | 1.24 |
| Na3–O16 | 2.253 | 1 | 0.188 | 1.01 | 1.24 |
| Na7–O16 | 2.256 | 1 | 0.187 | 1.02 | 1.24 |
| Na4–O13 | 2.258 | 1 | 0.182 | 1.02 | 1.24 |
| Na7–O14 | 2.259 | 1 | 0.183 | 1.02 | 1.24 |
| Na1–O15 | 2.266 | 1 | 0.175 | 1.02 | 1.25 |
| Na6–O12 | 2.268 | 1 | 0.177 | 1.02 | 1.25 |
| Na3–O13 | 2.288 | 1 | 0.174 | 1.03 | 1.26 |
| Na2–O2 | 2.299 | 1 | 0.164 | 1.03 | 1.26 |
| Na4–O8 | 2.304 | 1 | 0.160 | 1.04 | 1.27 |
| Na5–O18 | 2.306 | 1 | 0.151 | 1.04 | 1.27 |
| Na5–O6 | 2.318 | 1 | 0.159 | 1.04 | 1.27 |
| Na2–O5 | 2.319 | 1 | 0.151 | 1.04 | 1.28 |
| Na3–O9 | 2.322 | 1 | 0.158 | 1.04 | 1.28 |
| Na2–O17 | 2.323 | 1 | 0.158 | 1.05 | 1.28 |
| Na1–O5 | 2.329 | 1 | 0.151 | 1.05 | 1.28 |
| Na2–O18 | 2.333 | 1 | 0.155 | 1.05 | 1.28 |
| Na1–O11 | 2.357 | 1 | 0.144 | 1.06 | 1.30 |
| Na5–O17 | 2.359 | 1 | 0.134 | 1.06 | 1.30 |
| Na7–O2 | 2.359 | 1 | 0.147 | 1.06 | 1.30 |
| Na6–O7 | 2.379 | 1 | 0.134 | 1.07 | 1.31 |
| Na1–O17 | 2.416 | 1 | 0.126 | 1.06 | 1.35 |
| Na5–O12 | 2.465 | 1 | 0.111 | 1.08 | 1.38 |
| Tl6–Hg4 | 3.276 | 1 | 0.140 | 1.64 | 1.64 |
| K7–O3 | 2.546 | 1 | 0.182 | 1.30 | 1.25 |
| K2–O16 | 2.554 | 1 | 0.184 | 1.28 | 1.28 |
| K5–O11 | 2.595 | 1 | 0.153 | 1.32 | 1.27 |
| K6–O15 | 2.602 | 1 | 0.156 | 1.33 | 1.27 |
| K6–O3 | 2.608 | 1 | 0.153 | 1.33 | 1.28 |
| K5–O9 | 2.633 | 1 | 0.154 | 1.32 | 1.32 |
| K7–O12 | 2.641 | 1 | 0.137 | 1.35 | 1.29 |
| K1–O14 | 2.644 | 1 | 0.148 | 1.35 | 1.30 |
| K1–O16 | 2.662 | 1 | 0.148 | 1.33 | 1.33 |
| K4–O13 | 2.671 | 1 | 0.142 | 1.34 | 1.34 |
| K4–O6 | 2.703 | 1 | 0.135 | 1.35 | 1.35 |
| K2–O10 | 2.717 | 1 | 0.125 | 1.36 | 1.36 |
| K3–O2 | 2.719 | 1 | 0.119 | 1.39 | 1.33 |
| K4–O15 | 2.731 | 1 | 0.125 | 1.37 | 1.37 |
| K6–O17 | 2.737 | 1 | 0.115 | 1.40 | 1.34 |
| K3–O6 | 2.747 | 1 | 0.123 | 1.37 | 1.37 |
| K3–O4 | 2.756 | 1 | 0.116 | 1.38 | 1.38 |
| K7–O7 | 2.784 | 1 | 0.107 | 1.42 | 1.36 |
| K4–O1 | 2.794 | 1 | 0.112 | 1.40 | 1.40 |
| K6–O1 | 2.818 | 1 | 0.092 | 1.44 | 1.38 |
| K7–O10 | 2.818 | 1 | 0.098 | 1.44 | 1.38 |
| K1–O1 | 2.829 | 1 | 0.100 | 1.41 | 1.41 |
| K5–O18 | 2.830 | 1 | 0.104 | 1.42 | 1.42 |
| K3–O9 | 2.846 | 1 | 0.095 | 1.42 | 1.42 |
| K2–O1 | 2.870 | 1 | 0.097 | 1.44 | 1.44 |
| K2–O7 | 2.880 | 1 | 0.082 | 1.47 | 1.41 |
| K3–O8 | 2.944 | 1 | 0.081 | 1.47 | 1.47 |
| K7–O17 | 2.974 | 1 | 0.080 | 1.49 | 1.49 |
| K6–O6 | 3.028 | 1 | 0.073 | 1.48 | 1.54 |
| Na7–Hg8 | 2.832 | 1 | 0.093 | 1.13 | 1.70 |
| Na7–Hg3 | 2.961 | 1 | 0.082 | 1.18 | 1.78 |
| Na6–Hg6 | 2.967 | 1 | 0.075 | 1.19 | 1.78 |
| Na2–Hg1 | 3.045 | 1 | 0.076 | 1.19 | 1.86 |
| Na1–Hg5 | 3.067 | 1 | 0.070 | 1.20 | 1.87 |
| Na5–Hg2 | 3.081 | 1 | 0.061 | 1.23 | 1.85 |
| Na5–Hg4 | 3.294 | 1 | 0.038 | 1.28 | 2.01 |
| Na3–Tl1 | 3.049 | 1 | 0.070 | 1.22 | 1.83 |
| Na7–Tl3 | 3.061 | 1 | 0.077 | 1.22 | 1.84 |
| Na6–Tl5 | 3.086 | 1 | 0.075 | 1.17 | 1.91 |
| Na2–Tl2 | 3.122 | 1 | 0.068 | 1.25 | 1.87 |
| Na4–Tl6 | 3.124 | 1 | 0.054 | 1.25 | 1.87 |
| Na5–Tl7 | 3.146 | 1 | 0.062 | 1.26 | 1.89 |
| Na3–Tl2 | 3.205 | 1 | 0.055 | 1.25 | 1.96 |
| Na2–Tl7 | 3.236 | 1 | 0.056 | 1.26 | 1.97 |
| Na7–Ag7 | 2.833 | 1 | 0.083 | 1.16 | 1.67 |
| Na6–Ag3 | 3.098 | 1 | 0.055 | 1.24 | 1.86 |
| Na2–Ag6 | 3.121 | 1 | 0.060 | 1.25 | 1.87 |
| Na1–Ag6 | 3.154 | 1 | 0.058 | 1.26 | 1.89 |
| Na3–Ag7 | 3.261 | 1 | 0.057 | 1.27 | 1.99 |
| K4–Hg1 | 3.274 | 1 | 0.076 | 1.51 | 1.77 |
| K2–Hg1 | 3.332 | 1 | 0.067 | 1.53 | 1.80 |
| K7–Hg1 | 3.332 | 1 | 0.064 | 1.53 | 1.80 |
| K1–Hg7 | 3.358 | 1 | 0.068 | 1.54 | 1.81 |
| K5–Hg2 | 3.363 | 1 | 0.058 | 1.55 | 1.82 |
| K5–Hg4 | 3.379 | 1 | 0.066 | 1.52 | 1.86 |
| K1–Hg6 | 3.453 | 1 | 0.057 | 1.59 | 1.86 |
| K1–Hg5 | 3.491 | 1 | 0.047 | 1.61 | 1.89 |
| K4–Hg8 | 3.550 | 1 | 0.040 | 1.63 | 1.92 |
| K6–Hg5 | 3.555 | 1 | 0.040 | 1.64 | 1.92 |
| K3–Hg2 | 3.561 | 1 | 0.045 | 1.64 | 1.92 |
| K6–Hg7 | 3.644 | 1 | 0.041 | 1.64 | 2.00 |
| K3–Hg4 | 3.946 | 1 | 0.026 | 1.74 | 2.21 |
| K5–Tl2 | 3.294 | 1 | 0.068 | 1.55 | 1.75 |
| K4–Tl1 | 3.351 | 1 | 0.064 | 1.54 | 1.81 |
| K6–Tl5 | 3.351 | 1 | 0.058 | 1.57 | 1.78 |
| K3–Tl7 | 3.374 | 1 | 0.059 | 1.55 | 1.82 |
| K5–Tl3 | 3.392 | 1 | 0.060 | 1.56 | 1.83 |
| K4–Tl7 | 3.420 | 1 | 0.061 | 1.57 | 1.85 |
| K7–Tl4 | 3.462 | 1 | 0.056 | 1.59 | 1.87 |
| K2–Tl4 | 3.516 | 1 | 0.048 | 1.62 | 1.90 |
| K3–Tl5 | 3.539 | 1 | 0.052 | 1.59 | 1.95 |
| K1–Tl6 | 3.603 | 1 | 0.051 | 1.62 | 1.98 |
| K3–Tl6 | 3.604 | 1 | 0.043 | 1.62 | 1.98 |
| K2–Tl1 | 3.749 | 1 | 0.040 | 1.65 | 2.10 |
| K2–Tl5 | 3.795 | 1 | 0.035 | 1.71 | 2.09 |
| K2–Ag2 | 3.294 | 1 | 0.063 | 1.55 | 1.75 |
| K1–Ag7 | 3.423 | 1 | 0.054 | 1.61 | 1.81 |
| K2–Ag3 | 3.454 | 1 | 0.050 | 1.62 | 1.83 |
| K7–Ag1 | 3.532 | 1 | 0.045 | 1.62 | 1.91 |
| K4–Ag3 | 3.690 | 1 | 0.035 | 1.70 | 1.99 |
| K5–Ag1 | 3.873 | 1 | 0.031 | 1.74 | 2.13 |
| Na3–Na4 | 2.939 | 1 | 0.046 | 1.47 | 1.47 |
| Na1–Na2 | 3.042 | 1 | 0.039 | 1.49 | 1.55 |
| Na2–Na5 | 3.162 | 1 | 0.044 | 1.64 | 1.52 |
| K7–Na5 | 3.049 | 1 | 0.029 | 1.71 | 1.34 |
| K3–Na7 | 3.187 | 1 | 0.032 | 1.75 | 1.43 |
| K6–Na5 | 3.250 | 1 | 0.025 | 1.82 | 1.43 |
| K3–Na3 | 3.256 | 1 | 0.026 | 1.82 | 1.43 |
| K7–Na6 | 3.269 | 1 | 0.030 | 1.80 | 1.47 |
| K6–Na1 | 3.339 | 1 | 0.032 | 1.84 | 1.50 |
| K5–Na4 | 3.375 | 1 | 0.031 | 1.86 | 1.52 |
| K1–Na7 | 3.469 | 1 | 0.045 | 1.80 | 1.67 |
| K4–Na2 | 3.875 | 1 | 0.013 | 2.05 | 1.82 |
| K1–Na4 | 3.894 | 1 | 0.011 | 2.10 | 1.79 |
| K4–K6 | 3.336 | 1 | 0.032 | 1.67 | 1.67 |
| K2–K7 | 3.370 | 1 | 0.031 | 1.69 | 1.69 |
| K1–K2 | 3.429 | 1 | 0.030 | 1.71 | 1.71 |
| K6–K7 | 3.533 | 1 | 0.028 | 1.77 | 1.77 |
| K3–K5 | 3.787 | 1 | 0.017 | 1.89 | 1.89 |
| K1–K6 | 3.945 | 1 | 0.014 | 1.97 | 1.97 |

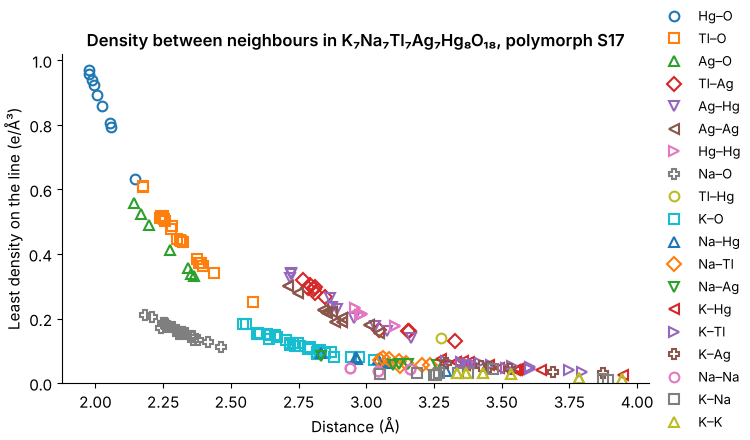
The least electron density on the straight line between each pair of neighbours, against their distance.

This is the density in e/Å³ along the densest contact of each pair of elements, against the share of the way from the first atom to the second.

| Share | Hg–O, 1.97 Å | Tl–O, 2.17 Å | Ag–O, 2.14 Å | Tl–Ag, 2.77 Å | Ag–Hg, 2.72 Å | Ag–Ag, 2.71 Å | Hg–Hg, 2.96 Å | Na–O, 2.18 Å | Tl–Hg, 3.28 Å | K–O, 2.55 Å | Na–Hg, 2.83 Å | Na–Tl, 3.06 Å | Na–Ag, 2.83 Å | K–Hg, 3.27 Å | K–Tl, 3.29 Å | K–Ag, 3.29 Å | Na–Na, 2.94 Å | K–Na, 3.47 Å | K–K, 3.34 Å |
| --- | --- | --- | --- | --- | --- | --- | --- | --- | --- | --- | --- | --- | --- | --- | --- | --- | --- | --- | --- |
| 0.15 | 84.5 | 53.4 | 25.1 | 22.8 | 16.3 | 16.3 | 18.2 | 13.2 | 14.3 | 5.32 | 6.34 | 4.84 | 6.33 | 3.89 | 3.87 | 3.9 | 5.6 | 3.63 | 3.83 |
| 0.20 | 26 | 20.2 | 15.3 | 9.85 | 8.65 | 8.74 | 7.64 | 5.8 | 5.24 | 3.68 | 2.09 | 1.45 | 2.08 | 2.29 | 2.26 | 2.28 | 1.76 | 1.93 | 2.18 |
| 0.25 | 13.4 | 10.6 | 9.17 | 4.16 | 3.75 | 3.83 | 3.14 | 2.45 | 1.94 | 2.41 | 0.703 | 0.454 | 0.699 | 1.09 | 1.06 | 1.07 | 0.568 | 0.829 | 0.999 |
| 0.30 | 7.21 | 5.31 | 4.72 | 1.85 | 1.63 | 1.68 | 1.37 | 1.05 | 0.817 | 1.36 | 0.261 | 0.168 | 0.257 | 0.477 | 0.46 | 0.467 | 0.202 | 0.333 | 0.42 |
| 0.35 | 3.82 | 2.65 | 2.35 | 0.941 | 0.799 | 0.818 | 0.672 | 0.483 | 0.401 | 0.721 | 0.124 | 0.0901 | 0.119 | 0.21 | 0.2 | 0.203 | 0.0892 | 0.14 | 0.174 |
| 0.40 | 2.13 | 1.41 | 1.23 | 0.563 | 0.475 | 0.472 | 0.379 | 0.268 | 0.229 | 0.385 | 0.093 | 0.0769 | 0.0842 | 0.107 | 0.0994 | 0.0989 | 0.0559 | 0.0713 | 0.0767 |
| 0.45 | 1.35 | 0.857 | 0.746 | 0.393 | 0.36 | 0.337 | 0.261 | 0.212 | 0.158 | 0.23 | 0.108 | 0.087 | 0.0908 | 0.0766 | 0.0689 | 0.0656 | 0.0473 | 0.0499 | 0.041 |
| 0.50 | 1.03 | 0.644 | 0.573 | 0.325 | 0.346 | 0.301 | 0.232 | 0.246 | 0.14 | 0.184 | 0.157 | 0.112 | 0.124 | 0.0848 | 0.0744 | 0.0671 | 0.0458 | 0.045 | 0.0323 |
| 0.55 | 0.973 | 0.618 | 0.579 | 0.333 | 0.409 | 0.335 | 0.269 | 0.352 | 0.165 | 0.212 | 0.249 | 0.161 | 0.192 | 0.126 | 0.109 | 0.0954 | 0.0477 | 0.0449 | 0.0413 |
| 0.60 | 1.1 | 0.734 | 0.726 | 0.437 | 0.59 | 0.468 | 0.394 | 0.548 | 0.244 | 0.311 | 0.432 | 0.263 | 0.33 | 0.214 | 0.188 | 0.162 | 0.0564 | 0.0469 | 0.0774 |
| 0.65 | 1.42 | 1.02 | 1.04 | 0.745 | 1.01 | 0.811 | 0.689 | 0.895 | 0.426 | 0.51 | 0.818 | 0.491 | 0.639 | 0.404 | 0.361 | 0.308 | 0.0893 | 0.0538 | 0.175 |
| 0.70 | 1.97 | 1.55 | 1.6 | 1.54 | 2 | 1.67 | 1.38 | 1.49 | 0.859 | 0.897 | 1.69 | 1.06 | 1.38 | 0.853 | 0.776 | 0.666 | 0.201 | 0.0854 | 0.422 |
| 0.75 | 2.82 | 2.42 | 2.52 | 3.58 | 4.44 | 3.81 | 3.14 | 2.47 | 1.99 | 1.63 | 3.84 | 2.61 | 3.25 | 2.02 | 1.89 | 1.63 | 0.565 | 0.221 | 1 |
| 0.80 | 4.02 | 3.77 | 3.93 | 8.39 | 10.1 | 8.72 | 7.66 | 3.99 | 5.21 | 2.93 | 8.99 | 6.88 | 7.75 | 5.3 | 5.14 | 4.43 | 1.75 | 0.768 | 2.18 |
| 0.85 | 5.54 | 5.57 | 5.8 | 16.1 | 23.4 | 16.3 | 18.4 | 6.04 | 13.8 | 5.02 | 20.8 | 17.3 | 15.4 | 13.9 | 14 | 11.3 | 5.6 | 2.99 | 3.82 |

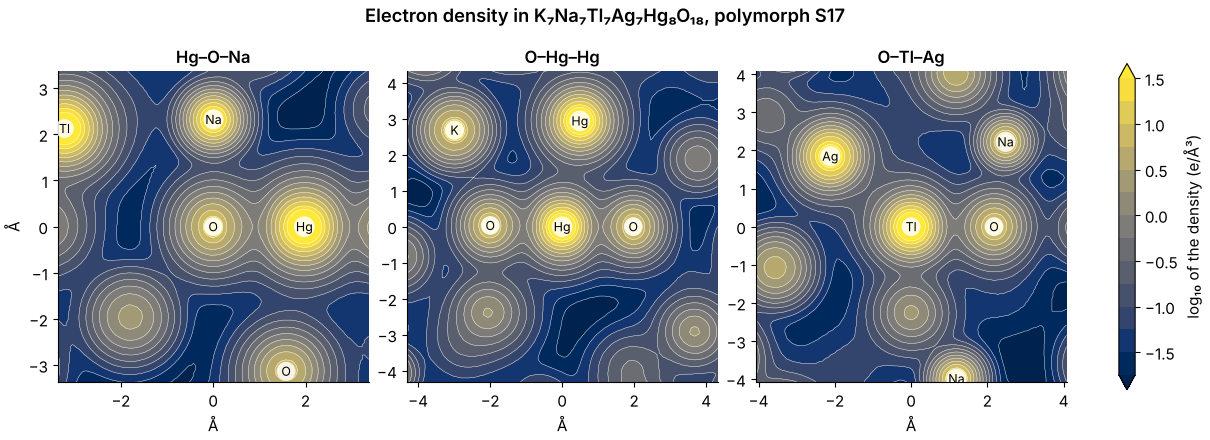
The density of all electrons in planes through Hg–O–Na, O–Hg–Hg and O–Tl–Ag, with contours a quarter of a decade apart. Atoms within 0.35 Å of a plane are labelled.

The electron localisation function, ELF, is near 1 where electrons pair, 0.5 in a uniform gas, and near 0 between closed shells. It was found from the smooth valence orbitals on a grid of 54×70×70 points, so it is only qualitative near a nucleus, and means nothing inside the cores. These are its values along the same lines.

| Share | Hg–O | Tl–O | Ag–O | Tl–Ag | Ag–Hg | Ag–Ag | Hg–Hg | Na–O | Tl–Hg | K–O | Na–Hg | Na–Tl | Na–Ag | K–Hg | K–Tl | K–Ag | Na–Na | K–Na | K–K |
| --- | --- | --- | --- | --- | --- | --- | --- | --- | --- | --- | --- | --- | --- | --- | --- | --- | --- | --- | --- |
| 0.25 | 0.56 | 0.17 | 0.61 | 0.19 | 0.54 | 0.54 | 0.51 | 0.29 | 0.29 | 0.87 | 0.32 | 0.23 | 0.33 | 0.84 | 0.84 | 0.85 | 0.30 | 0.82 | 0.85 |
| 0.30 | 0.50 | 0.14 | 0.56 | 0.33 | 0.40 | 0.41 | 0.42 | 0.29 | 0.39 | 0.84 | 0.12 | 0.05 | 0.13 | 0.71 | 0.71 | 0.73 | 0.10 | 0.56 | 0.73 |
| 0.35 | 0.41 | 0.20 | 0.44 | 0.43 | 0.27 | 0.29 | 0.33 | 0.16 | 0.35 | 0.70 | 0.03 | 0.02 | 0.03 | 0.34 | 0.34 | 0.40 | 0.02 | 0.16 | 0.41 |
| 0.40 | 0.32 | 0.27 | 0.27 | 0.42 | 0.20 | 0.23 | 0.24 | 0.06 | 0.26 | 0.38 | 0.02 | 0.03 | 0.02 | 0.07 | 0.07 | 0.08 | 0.01 | 0.03 | 0.09 |
| 0.45 | 0.25 | 0.27 | 0.15 | 0.34 | 0.21 | 0.21 | 0.18 | 0.03 | 0.19 | 0.10 | 0.08 | 0.05 | 0.06 | 0.03 | 0.03 | 0.03 | 0.02 | 0.02 | 0.01 |
| 0.50 | 0.26 | 0.24 | 0.13 | 0.26 | 0.24 | 0.20 | 0.17 | 0.16 | 0.15 | 0.06 | 0.18 | 0.09 | 0.12 | 0.06 | 0.05 | 0.05 | 0.02 | 0.02 | 0.01 |
| 0.55 | 0.37 | 0.29 | 0.25 | 0.19 | 0.27 | 0.20 | 0.21 | 0.45 | 0.20 | 0.14 | 0.26 | 0.13 | 0.18 | 0.16 | 0.14 | 0.12 | 0.02 | 0.02 | 0.01 |
| 0.60 | 0.54 | 0.47 | 0.49 | 0.18 | 0.30 | 0.22 | 0.28 | 0.72 | 0.29 | 0.43 | 0.32 | 0.19 | 0.23 | 0.26 | 0.25 | 0.20 | 0.01 | 0.02 | 0.10 |
| 0.65 | 0.69 | 0.68 | 0.71 | 0.25 | 0.35 | 0.28 | 0.35 | 0.83 | 0.33 | 0.71 | 0.38 | 0.29 | 0.31 | 0.32 | 0.34 | 0.27 | 0.02 | 0.01 | 0.41 |
| 0.70 | 0.75 | 0.79 | 0.81 | 0.41 | 0.43 | 0.41 | 0.42 | 0.86 | 0.38 | 0.83 | 0.46 | 0.31 | 0.43 | 0.39 | 0.38 | 0.34 | 0.10 | 0.02 | 0.73 |
| 0.75 | 0.72 | 0.80 | 0.81 | 0.55 | 0.52 | 0.54 | 0.51 | 0.86 | 0.47 | 0.86 | 0.54 | 0.21 | 0.55 | 0.49 | 0.29 | 0.47 | 0.29 | 0.11 | 0.85 |

| Pair | Mean ELF where the density is least |
| --- | --- |
| Hg–O | 0.30 |
| Tl–O | 0.19 |
| Ag–O | 0.13 |
| Tl–Ag | 0.19 |
| Ag–Hg | 0.16 |
| Ag–Ag | 0.14 |
| Hg–Hg | 0.15 |
| Na–O | 0.03 |
| Tl–Hg | 0.15 |
| K–O | 0.04 |
| Na–Hg | 0.02 |
| Na–Tl | 0.02 |
| Na–Ag | 0.03 |
| K–Hg | 0.02 |
| K–Tl | 0.02 |
| K–Ag | 0.02 |
| Na–Na | 0.02 |
| K–Na | 0.01 |
| K–K | 0.01 |

Its maxima above 0.6 that lie over 0.45 Å from every nucleus mark bonding pairs, lone pairs, or the closed outer shell of an anion or a cation. One this close to a heavy atom can lie inside its core. In a void with almost no density the function is unreliable. Those over 0.5 Å beyond the nearest atom's covalent radius aren't listed. This is the highest beside each site.

| Nearest site | ELF | Fractional position | Distance (Å) | Next nearest | Its distance (Å) |
| --- | --- | --- | --- | --- | --- |
| O12 | 0.88 | 0.907 0.829 0.786 | 0.60 | Na5 | 1.92 |
| O2 | 0.88 | 0.148 0.286 0.714 | 0.57 | Na7 | 1.90 |
| O7 | 0.88 | 0.130 0.557 0.929 | 0.63 | Na6 | 1.80 |
| K2 | 0.88 | 0.204 0.614 0.214 | 0.65 | O16 | 2.17 |
| K3 | 0.88 | 0.315 0.186 0.614 | 0.65 | O9 | 2.51 |
| K5 | 0.88 | 0.685 0.171 0.514 | 0.68 | O9 | 2.43 |
| K7 | 0.88 | 0.889 0.657 0.957 | 0.71 | O12 | 2.40 |
| K4 | 0.88 | 0.259 0.086 0.100 | 0.67 | O13 | 2.35 |
| K1 | 0.88 | 0.296 0.671 0.429 | 0.65 | O14 | 2.23 |
| O10 | 0.88 | 0.981 0.657 0.229 | 0.60 | K2 | 2.13 |
| O1 | 0.88 | 0.278 0.786 0.157 | 0.64 | Hg1 | 2.22 |
| K6 | 0.88 | 0.593 0.929 0.086 | 0.69 | O15 | 2.32 |
| O8 | 0.88 | 0.130 0.157 0.543 | 0.62 | Na3 | 2.01 |
| O11 | 0.88 | 0.907 0.986 0.400 | 0.61 | Na4 | 1.98 |
| O14 | 0.88 | 0.241 0.586 0.614 | 0.60 | Na7 | 1.70 |
| O17 | 0.87 | 0.870 0.000 0.971 | 0.62 | Na2 | 1.73 |
| O4 | 0.87 | 0.407 0.357 0.629 | 0.63 | Na7 | 1.65 |
| O3 | 0.87 | 0.667 0.729 0.000 | 0.62 | K7 | 2.02 |
| O9 | 0.87 | 0.389 0.229 0.414 | 0.61 | Na3 | 1.74 |
| O13 | 0.87 | 0.222 0.214 0.171 | 0.59 | K4 | 2.09 |
| O15 | 0.87 | 0.500 0.071 0.157 | 0.59 | K4 | 2.19 |
| O18 | 0.87 | 0.759 0.129 0.686 | 0.62 | Na5 | 2.28 |
| O16 | 0.87 | 0.241 0.471 0.357 | 0.57 | Na3 | 1.95 |
| O5 | 0.86 | 0.944 0.214 0.014 | 0.60 | Na2 | 1.86 |
| O6 | 0.86 | 0.556 0.000 0.857 | 0.60 | Na5 | 1.73 |
| Tl5 | 0.64 | 0.278 0.743 0.914 | 1.59 | Na6 | 1.74 |
| Ag4 | 0.63 | 0.593 0.671 0.857 | 0.54 | O3 | 1.78 |
| Ag6 | 0.63 | 0.722 0.343 0.000 | 0.54 | O5 | 1.80 |
| Ag2 | 0.63 | 0.593 0.529 0.071 | 0.52 | O3 | 1.90 |
| Ag1 | 0.63 | 0.796 0.529 0.314 | 0.52 | O10 | 1.91 |
| Ag7 | 0.63 | 0.963 0.557 0.414 | 0.53 | O10 | 1.83 |
| Ag3 | 0.63 | 0.426 0.443 0.986 | 0.53 | Tl1 | 2.46 |
| Ag5 | 0.62 | 0.741 0.543 0.686 | 0.51 | Hg3 | 2.34 |
| Hg3 | 0.61 | 0.500 0.500 0.671 | 0.51 | O4 | 1.92 |
| Hg2 | 0.61 | 0.000 0.943 0.643 | 0.50 | O12 | 1.71 |
| Tl6 | 0.61 | 0.315 0.914 0.486 | 1.60 | K1 | 2.70 |
| Hg8 | 0.61 | 0.130 0.357 0.843 | 0.50 | O2 | 1.64 |
| Hg1 | 0.61 | 0.037 0.943 0.057 | 0.50 | O17 | 1.68 |
| Hg6 | 0.61 | 0.981 0.714 0.657 | 0.49 | O12 | 1.89 |
| Hg5 | 0.61 | 0.926 0.857 0.314 | 0.50 | O11 | 1.63 |

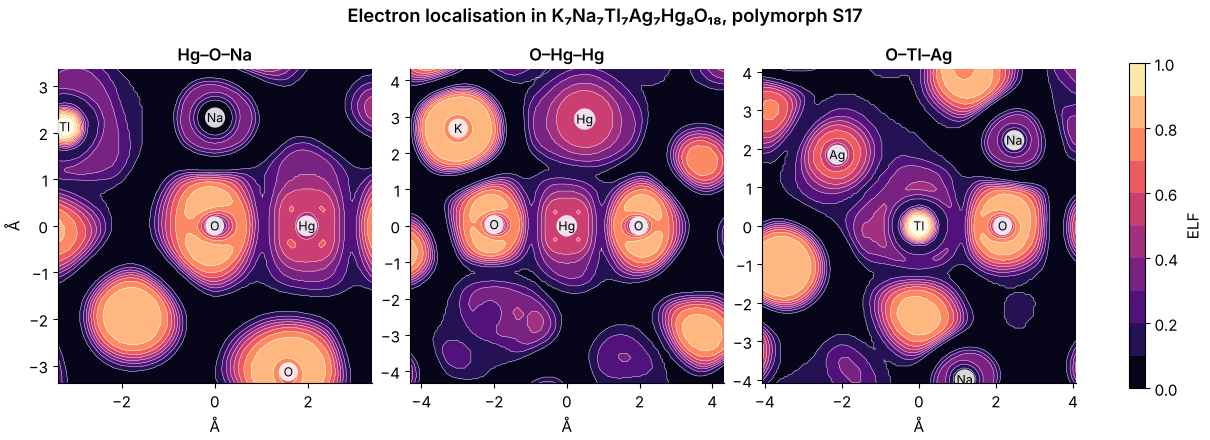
The electron localisation function of the valence electrons in planes through Hg–O–Na, O–Hg–Hg and O–Tl–Ag. Atoms within 0.35 Å of a plane are labelled, and values inside their cores mean nothing. Any specks or ragged edges where the density is low are numerical noise.

VASP averages an electron's electrostatic energy in the smooth density over a small sphere round each nucleus. Between atoms of one element, a lower energy tends to bind the core electrons more tightly. It isn't a core level, which also feels exchange and correlation, and the true shape of the atom's own shells inside its sphere. So calculated core levels can split by more or less. These are VASP's values in eV, with the atoms in order of atomic number.

```
 average (electrostatic) potential at core
       1-120.1074       2-120.1944       3-119.9894       4-119.6433       5-119.7869
       6-119.2049       7-120.7275       8-120.5212       9-119.7490      10-120.5598
      11-119.9460      12-120.3984      13-119.4834      14-119.3841      15-119.4907
      16-119.1559      17-119.8508      18-119.7176      19 -49.3087      20 -49.4695
      21 -49.3610      22 -50.0193      23 -49.5472      24 -49.7958      25 -49.1002
      26 -82.9072      27 -82.8973      28 -82.6003      29 -82.5201      30 -82.8007
      31 -82.4344      32 -82.6955      33 -96.2774      34 -96.3464      35 -96.5365
      36 -96.4512      37 -96.6322      38 -96.3270      39 -96.0843      40 -98.2160
      41 -97.9529      42 -97.5150      43 -97.3941      44 -98.1010      45 -97.2634
      46 -97.7697      47 -97.7915      48 -55.2858      49 -55.3716      50 -55.0986
      51 -55.1708      52 -54.9953      53 -55.2733      54 -54.8883
```

| Site | Energy at the core (eV) | Below the element's mean (eV) | Madelung potential of the Bader charges (V) | Of the nominal charges (V) |
| --- | --- | --- | --- | --- |
| K1 | -82.907 | +0.21 | -6.17 | -7.08 |
| K2 | -82.897 | +0.20 | -6.43 | -9.53 |
| K3 | -82.600 | -0.09 | -8.19 | -15.06 |
| K4 | -82.520 | -0.17 | -8.11 | -16.09 |
| K5 | -82.801 | +0.11 | -7.43 | -12.15 |
| K6 | -82.434 | -0.26 | -8.81 | -14.63 |
| K7 | -82.695 | 0.00 | -7.45 | -11.19 |
| Na1 | -49.309 | -0.21 | -10.02 | -18.29 |
| Na2 | -49.469 | -0.05 | -10.04 | -19.03 |
| Na3 | -49.361 | -0.15 | -10.11 | -17.78 |
| Na4 | -50.019 | +0.50 | -8.88 | -17.20 |
| Na5 | -49.547 | +0.03 | -11.02 | -18.51 |
| Na6 | -49.796 | +0.28 | -7.78 | -9.27 |
| Na7 | -49.100 | -0.41 | -9.97 | -13.75 |
| Tl1 | -55.286 | +0.13 | -8.70 | -12.66 |
| Tl2 | -55.372 | +0.22 | -7.64 | -11.33 |
| Tl3 | -55.099 | -0.06 | -7.82 | -9.65 |
| Tl4 | -55.171 | +0.02 | -7.21 | -12.39 |
| Tl5 | -54.995 | -0.16 | -6.04 | -11.64 |
| Tl6 | -55.273 | +0.12 | -5.78 | -11.80 |
| Tl7 | -54.888 | -0.27 | -8.21 | -13.23 |
| Ag1 | -96.277 | -0.10 | +0.20 | -0.77 |
| Ag2 | -96.346 | -0.03 | -0.60 | -0.96 |
| Ag3 | -96.537 | +0.16 | -0.30 | -1.35 |
| Ag4 | -96.451 | +0.07 | -1.27 | +3.22 |
| Ag5 | -96.632 | +0.25 | +1.26 | +6.73 |
| Ag6 | -96.327 | -0.05 | -0.78 | -1.36 |
| Ag7 | -96.084 | -0.29 | -2.19 | -2.61 |
| Hg1 | -98.216 | +0.47 | -7.75 | -18.27 |
| Hg2 | -97.953 | +0.20 | -9.08 | -17.51 |
| Hg3 | -97.515 | -0.24 | -3.50 | -0.24 |
| Hg4 | -97.394 | -0.36 | +1.18 | +1.14 |
| Hg5 | -98.101 | +0.35 | -7.82 | -11.80 |
| Hg6 | -97.263 | -0.49 | -2.38 | -2.92 |
| Hg7 | -97.770 | +0.02 | +1.85 | +4.32 |
| Hg8 | -97.791 | +0.04 | -9.01 | -14.11 |
| O1 | -120.107 | +0.22 | +9.77 | +13.09 |
| O2 | -120.194 | +0.31 | +10.45 | +13.67 |
| O3 | -119.989 | +0.11 | +9.21 | +19.86 |
| O4 | -119.643 | -0.24 | +9.53 | +16.28 |
| O5 | -119.787 | -0.10 | +10.28 | +14.86 |
| O6 | -119.205 | -0.68 | +9.58 | +11.29 |
| O7 | -120.728 | +0.84 | +10.44 | +17.90 |
| O8 | -120.521 | +0.64 | +10.89 | +12.50 |
| O9 | -119.749 | -0.13 | +10.00 | +12.71 |
| O10 | -120.560 | +0.68 | +9.45 | +19.53 |
| O11 | -119.946 | +0.06 | +10.79 | +14.76 |
| O12 | -120.398 | +0.51 | +10.06 | +16.66 |
| O13 | -119.483 | -0.40 | +10.67 | +11.82 |
| O14 | -119.384 | -0.50 | +10.71 | +21.52 |
| O15 | -119.491 | -0.39 | +9.80 | +11.93 |
| O16 | -119.156 | -0.73 | +11.77 | +17.46 |
| O17 | -119.851 | -0.03 | +10.38 | +10.71 |
| O18 | -119.718 | -0.17 | +10.02 | +11.74 |

The Madelung potentials are Ewald sums over point charges at the other nuclei. A higher one binds electrons more tightly, but it leaves out the atom's own charge and the shapes of its neighbours, so it need not follow small shifts. Their energy, E = ½ Σ qV, is -3.50 eV per atom with the Bader charges and -8.10 with the nominal ones.

## Thermal expansion and heat capacity of polymorph S17

The phonons here are calculated in the learned interatomic potential that was used for the structure search.

A harmonic crystal doesn't expand. A real one does because its frequencies change with strain, so that straining it can lower the phonons' free energy at the cost of some elastic energy. Two routes are taken. The first expands to first order about the static structure, which gives every direction. The second finds the least of the free energy over several volumes, which also gives the bulk modulus against temperature, but it keeps the static shape of the cell at each volume. Neither includes the change of frequency that the phonons' own amplitudes bring.

### Polymorph S17

The structure (P1, 54 atoms) was taken from DFT and relaxed again in the learned potential, since phonons need a structure at rest in the forces that are used. Its volume went from 19.156 to 19.142 Å³ per atom, a change of −0.1%, and the furthest that an atom moved within the cell was 0.106 Å. The conventional cell is then a = 8.935, b = 11.013 and c = 11.205 Å, with α = 72.4°, β = 82.5° and γ = 81.0°.

The force constants come from moving each of the 54 atoms of the primitive cell by ±0.02 Å along three axes, in a supercell of 2484 atoms whose shortest repeat is 37.1 Å. On a mesh of 8×6×6 wave vectors, which avoids Γ, the frequencies reach 19.05 THz and average 5.66 THz. The lowest is 0.14 THz, so none is imaginary.

The mesh's modes are spread as follows, per atom of the crystal. Each mode is divided among the elements by their shares of its kinetic energy.

| Frequency (THz) | All | O | Na | K | Ag | Hg | Tl |
| --- | --- | --- | --- | --- | --- | --- | --- |
| 0.00 to 0.64 | 0.0367 | 0.0014 | 0.0007 | 0.0013 | 0.0058 | 0.0188 | 0.0086 |
| 0.64 to 1.27 | 0.2162 | 0.0082 | 0.0036 | 0.0075 | 0.0385 | 0.1022 | 0.0561 |
| 1.27 to 1.91 | 0.3485 | 0.0135 | 0.0055 | 0.0121 | 0.0690 | 0.1421 | 0.1062 |
| 1.91 to 2.54 | 0.2672 | 0.0108 | 0.0051 | 0.0233 | 0.0648 | 0.0770 | 0.0861 |
| 2.54 to 3.18 | 0.2209 | 0.0111 | 0.0079 | 0.0515 | 0.0586 | 0.0439 | 0.0479 |
| 3.18 to 3.81 | 0.2320 | 0.0177 | 0.0215 | 0.0834 | 0.0622 | 0.0220 | 0.0253 |
| 3.81 to 4.45 | 0.2188 | 0.0207 | 0.0305 | 0.0928 | 0.0415 | 0.0097 | 0.0235 |
| 4.45 to 5.08 | 0.1582 | 0.0211 | 0.0406 | 0.0576 | 0.0214 | 0.0062 | 0.0113 |
| 5.08 to 5.72 | 0.1402 | 0.0397 | 0.0509 | 0.0250 | 0.0143 | 0.0048 | 0.0055 |
| 5.72 to 6.35 | 0.1276 | 0.0449 | 0.0561 | 0.0176 | 0.0026 | 0.0026 | 0.0038 |
| 6.35 to 6.99 | 0.0894 | 0.0469 | 0.0305 | 0.0078 | 0.0010 | 0.0014 | 0.0018 |
| 6.99 to 7.62 | 0.0926 | 0.0546 | 0.0327 | 0.0018 | 0.0004 | 0.0015 | 0.0017 |
| 7.62 to 8.26 | 0.0799 | 0.0540 | 0.0222 | 0.0015 | 0.0003 | 0.0007 | 0.0011 |
| 8.26 to 8.89 | 0.1238 | 0.0934 | 0.0242 | 0.0027 | 0.0014 | 0.0009 | 0.0013 |
| 8.89 to 9.53 | 0.0994 | 0.0809 | 0.0140 | 0.0006 | 0.0020 | 0.0004 | 0.0014 |
| 9.53 to 10.16 | 0.0827 | 0.0667 | 0.0123 | 0.0006 | 0.0018 | 0.0003 | 0.0010 |
| 10.16 to 10.80 | 0.0872 | 0.0673 | 0.0172 | 0.0005 | 0.0009 | 0.0002 | 0.0011 |
| 10.80 to 11.43 | 0.0640 | 0.0529 | 0.0095 | 0.0004 | 0.0002 | 0.0002 | 0.0008 |
| 11.43 to 12.07 | 0.0376 | 0.0343 | 0.0017 | 0.0001 | 0.0001 | 0.0001 | 0.0011 |
| 12.07 to 12.70 | 0.0495 | 0.0462 | 0.0008 | 0.0002 | 0.0009 | 0.0005 | 0.0010 |
| 12.70 to 13.34 | 0.0325 | 0.0304 | 0.0004 | 0.0001 | 0.0008 | 0.0002 | 0.0007 |
| 13.34 to 13.97 | 0.0194 | 0.0184 | 0.0002 | 0.0001 | 0.0001 | 0.0002 | 0.0005 |
| 13.97 to 14.61 | 0.0276 | 0.0262 | 0.0002 | 0.0001 | 0.0001 | 0.0001 | 0.0010 |
| 14.61 to 15.24 | 0.0185 | 0.0179 | 0.0001 | 0.0000 | 0.0000 | 0.0005 | 0.0000 |
| 15.24 to 15.88 | 0.0185 | 0.0177 | 0.0001 | 0.0000 | 0.0000 | 0.0007 | 0.0000 |
| 15.88 to 16.51 | 0.0077 | 0.0070 | 0.0000 | 0.0000 | 0.0000 | 0.0007 | 0.0000 |
| 16.51 to 17.15 | 0.0108 | 0.0098 | 0.0000 | 0.0000 | 0.0000 | 0.0010 | 0.0000 |
| 17.15 to 17.78 | 0.0370 | 0.0364 | 0.0002 | 0.0000 | 0.0000 | 0.0004 | 0.0000 |
| 17.78 to 18.42 | 0.0067 | 0.0059 | 0.0000 | 0.0000 | 0.0000 | 0.0007 | 0.0000 |
| 18.42 to 19.05 | 0.0489 | 0.0440 | 0.0002 | 0.0000 | 0.0000 | 0.0047 | 0.0000 |

#### Heat capacity and entropy

With x = hν/kT, a mode adds k·x²eˣ/(eˣ − 1)² to the heat capacity, k[x/(eˣ − 1) − ln(1 − e⁻ˣ)] to the entropy, and hν/2 + kT ln(1 − e⁻ˣ) to the free energy. These are averaged over the mesh, and given per atom. The mean square frequency is 50.52 THz², which corresponds to a Debye temperature of (h/k)·√(5⟨ν²⟩/3) = 440 K.

| T (K) | Free energy (meV) | Energy (meV) | Entropy (k) | Cv (k) | Cv (J/(g K)) |
| --- | --- | --- | --- | --- | --- |
| 0 | 35.14 | 35.14 | 0.0000 | 0.0000 | 0.0000 |
| 30 | 34.84 | 35.76 | 0.3549 | 0.6225 | 0.0619 |
| 40 | 34.44 | 36.40 | 0.5688 | 0.8709 | 0.0866 |
| 50 | 33.86 | 37.25 | 0.7870 | 1.0875 | 0.1082 |
| 75 | 31.59 | 40.08 | 1.3137 | 1.5165 | 0.1509 |
| 100 | 28.23 | 43.70 | 1.7953 | 1.8311 | 0.1822 |
| 125 | 23.89 | 47.91 | 2.2304 | 2.0667 | 0.2056 |
| 150 | 18.65 | 52.56 | 2.6237 | 2.2449 | 0.2233 |
| 200 | 5.83 | 62.80 | 3.3056 | 2.4865 | 0.2474 |
| 250 | −9.68 | 73.86 | 3.8776 | 2.6342 | 0.2621 |
| 300 | −27.46 | 85.43 | 4.3668 | 2.7287 | 0.2715 |
| 350 | −47.22 | 97.33 | 4.7925 | 2.7920 | 0.2778 |
| 400 | −68.69 | 109.46 | 5.1684 | 2.8361 | 0.2821 |
| 450 | −91.70 | 121.75 | 5.5044 | 2.8678 | 0.2853 |
| 500 | −116.08 | 134.16 | 5.8078 | 2.8913 | 0.2876 |
| 600 | −168.48 | 159.22 | 6.3380 | 2.9230 | 0.2908 |
| 700 | −225.09 | 184.50 | 6.7902 | 2.9427 | 0.2928 |
| 800 | −285.34 | 209.92 | 7.1840 | 2.9558 | 0.2941 |
| 900 | −348.77 | 235.43 | 7.5327 | 2.9649 | 0.2950 |
| 1000 | −415.06 | 261.01 | 7.8454 | 2.9714 | 0.2956 |

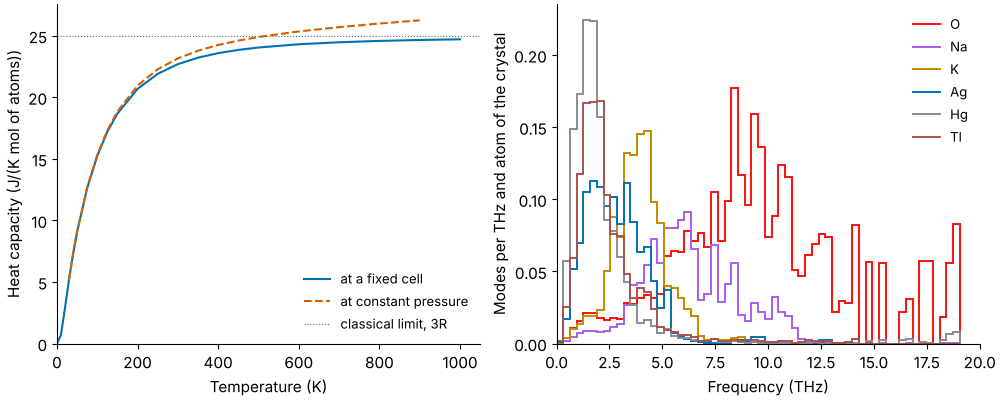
The lattice's heat capacity in S17 (left), and the density of the phonons from which it comes, divided among the elements by their shares of each mode's kinetic energy (right). The curve at constant pressure ends before the strain from warming passes 1.7% in the mean or 3% in one direction.

#### Stiffness

The cell was strained by ±0.6% in each of the six Voigt directions, with shears as engineering strains, and its atoms were relaxed each time. x, y and z are the Cartesian axes in which the conventional cell's unit vectors are a = (1.000, 0.000, 0.000), b = (0.157, 0.988, 0.000), c = (0.130, 0.286, 0.949). Stresses are in GPa, and positive in tension.

| Strain | xx | yy | zz | yz | xz | xy | Energy (meV/atom) | Largest shift (Å) |
| --- | --- | --- | --- | --- | --- | --- | --- | --- |
| +xx | 0.363 | 0.175 | 0.169 | 0.024 | 0.001 | 0.016 | 0.130 | 0.030 |
| −xx | −0.370 | −0.182 | −0.177 | −0.024 | −0.001 | −0.017 | 0.131 | 0.032 |
| +yy | 0.174 | 0.375 | 0.198 | 0.013 | 0.015 | 0.034 | 0.135 | 0.026 |
| −yy | −0.182 | −0.387 | −0.209 | −0.012 | −0.016 | −0.035 | 0.137 | 0.027 |
| +zz | 0.169 | 0.199 | 0.302 | 0.023 | −0.022 | −0.004 | 0.108 | 0.027 |
| −zz | −0.177 | −0.208 | −0.318 | −0.024 | 0.024 | 0.004 | 0.112 | 0.028 |
| +yz | 0.024 | 0.012 | 0.023 | 0.113 | 0.009 | 0.013 | 0.040 | 0.014 |
| −yz | −0.025 | −0.013 | −0.023 | −0.113 | −0.009 | −0.013 | 0.040 | 0.014 |
| +xz | 0.001 | 0.015 | −0.023 | 0.009 | 0.099 | 0.012 | 0.034 | 0.014 |
| −xz | −0.002 | −0.016 | 0.024 | −0.009 | −0.098 | −0.012 | 0.034 | 0.014 |
| +xy | 0.017 | 0.034 | −0.004 | 0.013 | 0.012 | 0.078 | 0.027 | 0.020 |
| −xy | −0.017 | −0.035 | 0.004 | −0.013 | −0.011 | −0.078 | 0.027 | 0.020 |

Each column of the stiffness is the difference between two such stresses over 0.012. So C₁₁ = (0.363 − (−0.370))/0.012 = 61.1 GPa. Making the matrix symmetric and giving it the relaxed structure's symmetry changes no entry by more than 0.1 GPa.

| C (GPa) | xx | yy | zz | yz | xz | xy |
| --- | --- | --- | --- | --- | --- | --- |
| xx | 61.1 | 29.7 | 28.8 | 4.0 | 0.2 | 2.8 |
| yy | 29.7 | 63.5 | 33.9 | 2.1 | 2.6 | 5.8 |
| zz | 28.8 | 33.9 | 51.6 | 3.9 | −3.9 | −0.7 |
| yz | 4.0 | 2.1 | 3.9 | 18.9 | 1.4 | 2.1 |
| xz | 0.2 | 2.6 | −3.9 | 1.4 | 16.4 | 1.9 |
| xy | 2.8 | 5.8 | −0.7 | 2.1 | 1.9 | 13.0 |

Its least eigenvalue is 10.5 GPa, so it resists every strain. Its inverse is the compliance S, and one over the sum of S's upper left nine entries is the static bulk modulus under even pressure, 38.7 GPa.

#### Grüneisen parameters

The force constants were calculated again in each of the twelve strained cells. A mode with eigenvector e and angular frequency ω then has γᵢ = −⟨e|∂D/∂εᵢ|e⟩/(2ω²) = −∂ln ω/∂εᵢ, where D is the dynamical matrix, and its volume parameter is the mean of γ along x, y and z. The optical modes at Γ are these. Modes within 0.005 THz share their mean. No separate long-range electric term is added to the phonons, so the splitting of longitudinal from transverse optical modes is missing at Γ and rough near it.

| Mode | THz | Mostly | γ xx | γ yy | γ zz | γ volume |
| --- | --- | --- | --- | --- | --- | --- |
| 4 | 0.66 | Hg 72% | 1.65 | 2.21 | 0.93 | 1.60 |
| 5 | 0.74 | Hg 45% | 0.66 | 1.19 | 0.84 | 0.90 |
| 6 | 0.79 | Hg 52% | −2.05 | −0.35 | −2.20 | −1.53 |
| 7 | 0.85 | Hg 78% | 2.44 | 1.88 | 2.77 | 2.36 |
| 8 | 0.91 | Hg 47% | −1.30 | −0.30 | −0.33 | −0.64 |
| 9 | 1.06 | Hg 57% | 3.04 | −0.45 | 1.31 | 1.30 |
| 10 | 1.13 | Tl 43% | 0.20 | 1.48 | 2.56 | 1.41 |
| 11 | 1.15 | Hg 41% | 0.69 | −0.30 | 1.63 | 0.67 |
| 12 | 1.20 | Hg 64% | 1.42 | 0.60 | 1.58 | 1.20 |
| 13 | 1.22 | Hg 46% | 1.33 | 0.58 | 0.21 | 0.71 |
| 14 | 1.26 | Tl 39% | 1.63 | 1.18 | 1.55 | 1.45 |
| 15 | 1.28 | Hg 41% | 0.08 | 0.87 | 0.25 | 0.40 |
| 16 | 1.34 | Hg 49% | 0.53 | 0.72 | 1.11 | 0.79 |
| 17 | 1.41 | Hg 37% | 1.50 | 0.82 | 2.18 | 1.50 |
| 18 | 1.43 | Hg 48% | 0.96 | 1.26 | 0.89 | 1.04 |
| 19 | 1.44 | Tl 39% | 1.47 | 1.60 | 1.49 | 1.52 |
| 20 | 1.49 | Hg 51% | 1.01 | 1.27 | 1.41 | 1.23 |
| 21 | 1.52 | Hg 48% | 1.54 | 0.75 | 0.94 | 1.08 |
| 22 | 1.55 | Tl 52% | 0.75 | 1.45 | 0.85 | 1.02 |
| 23 | 1.57 | Tl 38% | 1.57 | 0.88 | 1.57 | 1.34 |
| 24 | 1.60 | Hg 48% | 0.51 | 0.77 | 1.22 | 0.83 |
| 25 | 1.64 | Hg 46% | 1.28 | 1.23 | 1.36 | 1.29 |
| 26 | 1.65 | Hg 44% | 1.28 | 1.25 | 1.58 | 1.37 |
| 27 | 1.71 | Tl 40% | 1.12 | 1.08 | 0.60 | 0.93 |
| 28 | 1.74 | Hg 37% | 1.05 | 1.32 | 1.24 | 1.20 |
| 29 | 1.76 | Hg 41% | 1.17 | 1.48 | 1.07 | 1.24 |
| 30 | 1.78 | Hg 35% | 0.35 | 1.24 | 0.39 | 0.66 |
| 31 | 1.82 | Hg 42% | 1.87 | 1.54 | 1.85 | 1.75 |
| 32 | 1.84 | Hg 48% | 0.39 | 1.13 | 0.66 | 0.72 |
| 33 | 1.89 | Tl 37% | 0.78 | 1.16 | 0.77 | 0.90 |
| 34 | 1.94 | Hg 40% | 1.38 | 1.05 | 1.98 | 1.47 |
| 35 | 1.99 | Ag 47% | 0.67 | 0.92 | 1.36 | 0.99 |
| 36 | 2.01 | Hg 38% | 0.80 | 0.68 | 1.17 | 0.88 |
| 37 | 2.05 | Tl 42% | 0.62 | 1.09 | 0.80 | 0.84 |
| 38 | 2.07 | Hg 44% | 0.91 | 1.71 | 1.35 | 1.32 |
| 39 | 2.17 | Tl 38% | 1.41 | 1.45 | 1.31 | 1.39 |
| 40 | 2.20 | Tl 45% | 1.21 | 0.82 | 1.21 | 1.08 |
| 41 | 2.24 | Tl 37% | 0.72 | 1.23 | 1.24 | 1.06 |
| 42 | 2.28 | Tl 42% | 0.66 | 1.60 | 1.07 | 1.11 |
| 43 | 2.32 | Tl 29% | 1.20 | 1.23 | 0.75 | 1.06 |
| 44 | 2.40 | Tl 31% | 1.67 | 1.54 | 1.44 | 1.55 |
| 45 | 2.41 | Hg 32% | 1.38 | 1.49 | 1.45 | 1.44 |
| 46 | 2.52 | Ag 31% | 1.50 | 1.47 | 1.31 | 1.43 |
| 47 | 2.54 | Hg 33% | 1.84 | 1.78 | 1.65 | 1.76 |
| 48 | 2.56 | K 33% | 1.31 | 1.87 | 2.37 | 1.85 |
| 49 | 2.62 | K 38% | 0.53 | 1.25 | 1.88 | 1.22 |
| 50 | 2.67 | Ag 33% | 1.38 | 2.17 | 1.86 | 1.80 |
| 51 | 2.76 | Hg 33% | 1.84 | 1.38 | 1.24 | 1.49 |
| 52 | 2.78 | Tl 32% | 1.12 | 1.24 | 1.43 | 1.27 |
| 53 | 2.83 | Ag 37% | 0.88 | 1.80 | 1.56 | 1.41 |
| 54 | 2.84 | Tl 36% | 1.00 | 1.44 | 1.32 | 1.25 |
| 55 | 2.91 | K 33% | 0.95 | 1.86 | 1.09 | 1.30 |
| 56 | 2.99 | Ag 36% | 2.44 | 1.48 | 1.66 | 1.86 |
| 57 | 3.02 | Ag 30% | 1.33 | 1.62 | 1.68 | 1.55 |
| 58 | 3.06 | Tl 30% | 1.98 | 1.32 | 0.96 | 1.42 |
| 59 | 3.15 | Ag 32% | 0.93 | 1.62 | 0.92 | 1.16 |
| 60 | 3.21 | Ag 38% | 0.98 | 1.69 | 1.17 | 1.28 |
| 61 | 3.30 | K 37% | 1.51 | 1.20 | 1.40 | 1.37 |
| 62 | 3.34 | K 46% | 1.99 | 2.39 | 2.06 | 2.15 |
| 63 | 3.41 | Ag 30% | 0.99 | 1.52 | 1.29 | 1.26 |
| 64 | 3.43 | K 55% | 1.75 | 2.60 | 2.54 | 2.30 |
| 65 | 3.46 | Ag 55% | 2.73 | 1.27 | 2.25 | 2.08 |
| 66 | 3.52 | Ag 29% | 1.22 | 1.75 | 1.09 | 1.35 |
| 67 | 3.56 | Ag 34% | 1.46 | 1.65 | 0.75 | 1.29 |
| 68 | 3.60 | Na 31% | 1.00 | 0.71 | 0.64 | 0.78 |
| 69 | 3.67 | K 48% | 1.53 | 1.31 | 0.90 | 1.25 |
| 70 | 3.74 | K 55% | 1.62 | 1.44 | 0.90 | 1.32 |
| 71 | 3.81 | Ag 41% | 1.92 | 1.35 | 1.72 | 1.66 |
| 72 | 3.86 | K 39% | 1.30 | 1.24 | 1.50 | 1.35 |
| 73 | 3.90 | K 52% | 1.53 | 1.72 | 1.47 | 1.57 |
| 74 | 3.92 | K 52% | 1.49 | 1.54 | 1.81 | 1.61 |
| 75 | 3.94 | K 51% | 1.16 | 1.51 | 1.16 | 1.27 |
| 76 | 3.97 | Ag 34% | 1.74 | 1.72 | 1.43 | 1.63 |
| 77 | 4.09 | K 60% | 1.16 | 0.97 | 0.93 | 1.02 |
| 78 | 4.13 | K 36% | 0.99 | 1.57 | 1.60 | 1.39 |
| 79 | 4.20 | Ag 32% | 1.32 | 1.25 | 0.86 | 1.14 |
| 80 | 4.22 | K 39% | 1.40 | 1.17 | 1.02 | 1.20 |
| 81 | 4.30 | K 54% | 1.51 | 1.42 | 1.29 | 1.41 |
| 82 | 4.37 | K 53% | 1.30 | 1.49 | 1.13 | 1.31 |
| 83 | 4.43 | K 33% | 1.02 | 1.10 | 0.92 | 1.01 |
| 84 | 4.45 | K 49% | 1.37 | 1.56 | 1.68 | 1.54 |
| 85 | 4.52 | Ag 26% | 1.18 | 1.55 | 1.11 | 1.28 |
| 86 | 4.57 | K 30% | 1.40 | 0.84 | 1.48 | 1.24 |
| 87 | 4.72 | Na 35% | 1.00 | 1.06 | 1.00 | 1.02 |
| 88 | 4.73 | K 34% | 1.17 | 1.36 | 1.16 | 1.23 |
| 89 | 4.78 | K 39% | 1.21 | 1.58 | 1.55 | 1.44 |
| 90 | 4.80 | K 37% | 0.87 | 2.03 | 0.98 | 1.29 |
| 91 | 4.99 | K 44% | 0.93 | 1.42 | 0.92 | 1.09 |
| 92 | 5.03 | K 36% | 1.22 | 1.38 | 1.14 | 1.25 |
| 93 | 5.14 | Ag 47% | 1.06 | 1.77 | 0.72 | 1.19 |
| 94 | 5.23 | Na 37% | 0.88 | 1.21 | 1.39 | 1.16 |
| 95 | 5.34 | O 33% | 0.57 | 1.18 | 0.96 | 0.91 |
| 96 | 5.37 | Na 48% | 0.91 | 1.01 | 1.61 | 1.18 |
| 97 | 5.47 | O 37% | 0.72 | 1.28 | 1.39 | 1.13 |
| 98 | 5.54 | O 45% | 0.76 | 1.64 | 1.20 | 1.20 |
| 99 | 5.59 | Na 48% | 1.12 | 1.12 | 1.01 | 1.08 |
| 100 | 5.72 | Na 51% | 0.94 | 1.16 | 1.55 | 1.22 |
| 101 | 5.79 | Na 44% | 0.97 | 1.55 | 1.56 | 1.36 |
| 102 | 5.84 | Na 44% | 1.12 | 1.16 | 1.54 | 1.27 |
| 103 | 5.98 | O 39% | 0.79 | 1.66 | 1.50 | 1.31 |
| 104 | 6.07 | Na 44% | 0.87 | 1.42 | 1.41 | 1.23 |
| 105 | 6.11 | Na 48% | 0.97 | 0.91 | 1.24 | 1.04 |
| 106 | 6.27 | Na 47% | 0.59 | 1.04 | 0.99 | 0.87 |
| 107 | 6.43 | O 47% | 0.74 | 1.38 | 1.34 | 1.15 |
| 108 | 6.51 | Na 46% | 0.81 | 1.14 | 0.96 | 0.97 |
| 109 | 6.54 | O 50% | 0.79 | 0.97 | 0.83 | 0.86 |
| 110 | 6.87 | O 73% | 0.83 | 1.52 | 0.70 | 1.02 |
| 111 | 6.89 | O 55% | 0.72 | 1.16 | 0.87 | 0.92 |
| 112 | 7.10 | O 53% | 0.73 | 1.05 | 1.08 | 0.96 |
| 113 | 7.26 | O 78% | 0.83 | 1.30 | 0.91 | 1.01 |
| 114 | 7.38 | O 82% | 0.98 | 1.06 | 1.65 | 1.23 |
| 115 | 7.41 | Na 64% | 0.71 | 1.27 | 1.18 | 1.05 |
| 116 | 7.57 | O 57% | 0.96 | 1.27 | 1.21 | 1.15 |
| 117 | 7.74 | O 64% | 1.41 | 1.46 | 1.56 | 1.48 |
| 118 | 7.90 | O 73% | 1.36 | 1.53 | 1.13 | 1.34 |
| 119 | 7.99 | O 72% | 0.99 | 1.14 | 0.97 | 1.03 |
| 120 | 8.14 | O 68% | 1.27 | 1.18 | 1.23 | 1.23 |
| 121 | 8.23 | O 68% | 1.21 | 1.38 | 1.30 | 1.29 |
| 122 | 8.35 | O 60% | 1.76 | 1.31 | 0.80 | 1.29 |
| 123 | 8.41 | O 74% | 1.14 | 1.65 | 1.49 | 1.42 |
| 124 | 8.47 | O 74% | 1.44 | 1.40 | 1.31 | 1.38 |
| 125 | 8.59 | O 80% | 1.30 | 1.48 | 0.97 | 1.25 |
| 126 | 8.74 | O 77% | 1.20 | 1.25 | 1.08 | 1.18 |
| 127 | 8.78 | O 83% | 1.41 | 1.30 | 1.01 | 1.24 |
| 128 | 9.07 | O 86% | 1.03 | 0.86 | 0.92 | 0.94 |
| 129 | 9.15 | O 80% | 1.25 | 0.92 | 1.39 | 1.19 |
| 130 | 9.21 | O 81% | 1.52 | 0.51 | 0.97 | 1.00 |
| 131 | 9.34 | O 86% | 1.07 | 0.69 | 0.78 | 0.85 |
| 132 | 9.36 | O 85% | 0.93 | 1.39 | 1.31 | 1.21 |
| 133 | 9.42 | O 80% | 1.38 | 1.50 | 1.09 | 1.32 |
| 134 | 9.59 | O 84% | 0.66 | 1.71 | 0.44 | 0.94 |
| 135 | 9.78 | O 83% | 1.04 | 1.39 | 0.94 | 1.12 |
| 136 | 9.80 | O 72% | 1.29 | 1.50 | 1.09 | 1.29 |
| 137 | 10.04 | O 77% | 1.46 | 1.06 | 1.29 | 1.27 |
| 138 | 10.28 | O 71% | 1.23 | 1.30 | 0.93 | 1.15 |
| 139 | 10.36 | O 74% | 1.17 | 1.44 | 0.95 | 1.19 |
| 140 | 10.60 | O 82% | 1.17 | 0.95 | 1.77 | 1.30 |
| 141 | 10.61 | O 80% | 1.16 | 1.15 | 1.12 | 1.14 |
| 142 | 10.72 | O 79% | 1.18 | 0.83 | 1.25 | 1.09 |
| 143 | 10.92 | O 87% | 0.88 | 1.15 | 1.26 | 1.09 |
| 144 | 11.01 | O 80% | 0.95 | 0.60 | 1.58 | 1.04 |
| 145 | 11.34 | O 78% | 0.83 | 0.49 | 1.12 | 0.81 |
| 146 | 11.44 | O 92% | 1.77 | 1.16 | 1.09 | 1.34 |
| 147 | 11.91 | O 92% | 0.94 | 0.78 | 0.37 | 0.70 |
| 148 | 12.03 | O 94% | 1.29 | 1.55 | 0.62 | 1.16 |
| 149 | 12.25 | O 95% | 1.19 | 1.22 | 1.14 | 1.18 |
| 150 | 12.48 | O 93% | 0.99 | 1.51 | 0.93 | 1.14 |
| 151 | 12.73 | O 91% | 0.91 | 1.86 | 1.08 | 1.29 |
| 152 | 12.90 | O 95% | 0.95 | 0.99 | 0.87 | 0.94 |
| 153 | 13.96 | O 95% | 0.47 | 1.33 | 0.92 | 0.91 |
| 154 | 14.03 | O 95% | 0.19 | 0.16 | 0.60 | 0.32 |
| 155 | 14.85 | O 97% | −0.11 | 0.92 | 0.25 | 0.35 |
| 156 | 15.30 | O 95% | 0.33 | 0.42 | −0.06 | 0.23 |
| 157 | 16.47 | O 91% | 0.08 | 0.68 | 0.05 | 0.27 |
| 158 | 17.23 | O 98% | 0.84 | −0.06 | 0.16 | 0.31 |
| 159 | 17.55 | O 98% | 0.06 | 0.55 | 0.39 | 0.33 |
| 160 | 18.36 | O 89% | 0.18 | 0.72 | 0.51 | 0.47 |
| 161 | 18.65 | O 89% | 0.61 | 0.13 | 0.34 | 0.36 |
| 162 | 18.79 | O 92% | 0.52 | 0.55 | 0.34 | 0.47 |

Over the whole mesh, with the branches numbered by frequency at each wave vector:

| Branch | Range (THz) | Mean γ | Its standard deviation | Heat capacity at 300 K (k) | Mostly |
| --- | --- | --- | --- | --- | --- |
| 1 | 0.14 to 0.61 | 0.60 | 0.60 | 0.999 | Hg 51% |
| 2 | 0.17 to 0.67 | 0.99 | 0.48 | 0.999 | Hg 51% |
| 3 | 0.35 to 0.79 | 1.40 | 0.46 | 0.999 | Hg 56% |
| 4 | 0.65 to 0.82 | 1.05 | 0.47 | 0.999 | Hg 53% |
| 5 | 0.73 to 0.91 | 0.71 | 0.41 | 0.999 | Hg 51% |
| 6 | 0.80 to 0.94 | 0.53 | 0.52 | 0.998 | Hg 52% |
| 7 | 0.84 to 1.00 | 0.79 | 0.47 | 0.998 | Hg 48% |
| 8 | 0.92 to 1.06 | 0.70 | 0.43 | 0.998 | Hg 46% |
| 9 | 1.00 to 1.09 | 0.91 | 0.27 | 0.998 | Hg 44% |
| 10 | 1.06 to 1.14 | 1.03 | 0.26 | 0.997 | Hg 42% |
| 11 | 1.11 to 1.18 | 0.94 | 0.25 | 0.997 | Hg 45% |
| 12 | 1.14 to 1.21 | 0.89 | 0.28 | 0.997 | Hg 44% |
| 13 | 1.18 to 1.26 | 1.01 | 0.25 | 0.997 | Hg 42% |
| 14 | 1.22 to 1.31 | 1.00 | 0.21 | 0.997 | Hg 42% |
| 15 | 1.27 to 1.36 | 1.00 | 0.24 | 0.996 | Hg 38% |
| 16 | 1.30 to 1.38 | 0.96 | 0.26 | 0.996 | Hg 40% |
| 17 | 1.34 to 1.41 | 1.07 | 0.29 | 0.996 | Hg 40% |
| 18 | 1.38 to 1.44 | 0.96 | 0.25 | 0.996 | Hg 44% |
| 19 | 1.41 to 1.47 | 0.97 | 0.19 | 0.996 | Hg 42% |
| 20 | 1.44 to 1.51 | 1.07 | 0.23 | 0.995 | Hg 41% |
| 21 | 1.48 to 1.54 | 1.07 | 0.20 | 0.995 | Hg 41% |
| 22 | 1.50 to 1.57 | 1.11 | 0.21 | 0.995 | Hg 41% |
| 23 | 1.52 to 1.60 | 1.10 | 0.19 | 0.995 | Hg 42% |
| 24 | 1.58 to 1.64 | 1.11 | 0.21 | 0.995 | Hg 42% |
| 25 | 1.60 to 1.67 | 1.16 | 0.23 | 0.994 | Hg 42% |
| 26 | 1.64 to 1.70 | 1.23 | 0.24 | 0.994 | Hg 43% |
| 27 | 1.66 to 1.75 | 1.17 | 0.19 | 0.994 | Hg 41% |
| 28 | 1.70 to 1.78 | 1.11 | 0.21 | 0.994 | Hg 40% |
| 29 | 1.74 to 1.81 | 1.09 | 0.21 | 0.993 | Hg 39% |
| 30 | 1.77 to 1.84 | 1.09 | 0.18 | 0.993 | Hg 39% |
| 31 | 1.80 to 1.87 | 1.13 | 0.20 | 0.993 | Hg 39% |
| 32 | 1.84 to 1.90 | 1.14 | 0.17 | 0.993 | Hg 40% |
| 33 | 1.87 to 1.94 | 1.15 | 0.19 | 0.992 | Hg 39% |
| 34 | 1.91 to 1.98 | 1.19 | 0.17 | 0.992 | Hg 39% |
| 35 | 1.95 to 2.02 | 1.16 | 0.17 | 0.992 | Hg 36% |
| 36 | 1.98 to 2.06 | 1.14 | 0.15 | 0.991 | Hg 35% |
| 37 | 2.01 to 2.11 | 1.19 | 0.16 | 0.991 | Tl 34% |
| 38 | 2.07 to 2.13 | 1.18 | 0.16 | 0.991 | Tl 35% |
| 39 | 2.11 to 2.17 | 1.23 | 0.16 | 0.990 | Tl 37% |
| 40 | 2.13 to 2.21 | 1.22 | 0.17 | 0.990 | Tl 40% |
| 41 | 2.18 to 2.25 | 1.25 | 0.14 | 0.990 | Tl 38% |
| 42 | 2.22 to 2.31 | 1.24 | 0.18 | 0.989 | Tl 34% |
| 43 | 2.27 to 2.35 | 1.27 | 0.20 | 0.989 | Tl 33% |
| 44 | 2.32 to 2.41 | 1.35 | 0.17 | 0.988 | Tl 31% |
| 45 | 2.38 to 2.46 | 1.32 | 0.15 | 0.988 | Tl 27% |
| 46 | 2.44 to 2.52 | 1.35 | 0.16 | 0.987 | K 25% |
| 47 | 2.47 to 2.56 | 1.44 | 0.27 | 0.987 | Ag 30% |
| 48 | 2.53 to 2.62 | 1.45 | 0.22 | 0.986 | Ag 27% |
| 49 | 2.56 to 2.66 | 1.47 | 0.22 | 0.986 | Ag 26% |
| 50 | 2.62 to 2.70 | 1.48 | 0.17 | 0.985 | K 28% |
| 51 | 2.69 to 2.77 | 1.49 | 0.14 | 0.984 | Ag 28% |
| 52 | 2.71 to 2.81 | 1.41 | 0.14 | 0.984 | Ag 26% |
| 53 | 2.77 to 2.86 | 1.44 | 0.12 | 0.983 | Ag 29% |
| 54 | 2.83 to 2.91 | 1.47 | 0.12 | 0.983 | Hg 27% |
| 55 | 2.86 to 2.95 | 1.52 | 0.17 | 0.982 | K 25% |
| 56 | 2.91 to 3.02 | 1.45 | 0.17 | 0.981 | Tl 28% |
| 57 | 2.96 to 3.07 | 1.44 | 0.15 | 0.981 | Tl 31% |
| 58 | 3.04 to 3.11 | 1.47 | 0.13 | 0.980 | K 25% |
| 59 | 3.12 to 3.19 | 1.46 | 0.13 | 0.979 | Ag 32% |
| 60 | 3.18 to 3.26 | 1.40 | 0.18 | 0.978 | K 34% |
| 61 | 3.24 to 3.32 | 1.73 | 0.23 | 0.977 | K 40% |
| 62 | 3.27 to 3.37 | 1.67 | 0.21 | 0.977 | K 33% |
| 63 | 3.30 to 3.41 | 1.61 | 0.18 | 0.976 | K 30% |
| 64 | 3.35 to 3.45 | 1.65 | 0.26 | 0.976 | K 35% |
| 65 | 3.40 to 3.52 | 1.59 | 0.25 | 0.975 | Ag 31% |
| 66 | 3.44 to 3.55 | 1.45 | 0.21 | 0.974 | K 34% |
| 67 | 3.52 to 3.62 | 1.32 | 0.14 | 0.973 | K 30% |
| 68 | 3.59 to 3.66 | 1.25 | 0.17 | 0.972 | K 41% |
| 69 | 3.65 to 3.70 | 1.39 | 0.09 | 0.972 | K 44% |
| 70 | 3.69 to 3.75 | 1.32 | 0.07 | 0.971 | K 39% |
| 71 | 3.73 to 3.81 | 1.44 | 0.14 | 0.970 | K 39% |
| 72 | 3.77 to 3.88 | 1.47 | 0.15 | 0.969 | K 40% |
| 73 | 3.81 to 3.91 | 1.44 | 0.11 | 0.969 | K 44% |
| 74 | 3.88 to 3.96 | 1.52 | 0.20 | 0.968 | K 40% |
| 75 | 3.92 to 4.01 | 1.57 | 0.21 | 0.967 | K 41% |
| 76 | 3.96 to 4.07 | 1.39 | 0.14 | 0.966 | K 44% |
| 77 | 4.04 to 4.12 | 1.30 | 0.12 | 0.965 | K 49% |
| 78 | 4.11 to 4.19 | 1.20 | 0.11 | 0.964 | K 47% |
| 79 | 4.16 to 4.25 | 1.17 | 0.11 | 0.963 | K 38% |
| 80 | 4.21 to 4.29 | 1.30 | 0.14 | 0.962 | K 40% |
| 81 | 4.27 to 4.34 | 1.31 | 0.11 | 0.961 | K 46% |
| 82 | 4.32 to 4.40 | 1.33 | 0.10 | 0.960 | K 46% |
| 83 | 4.38 to 4.46 | 1.25 | 0.10 | 0.959 | K 36% |
| 84 | 4.42 to 4.50 | 1.21 | 0.10 | 0.959 | K 30% |
| 85 | 4.51 to 4.58 | 1.29 | 0.08 | 0.957 | K 36% |
| 86 | 4.54 to 4.61 | 1.29 | 0.10 | 0.956 | K 37% |
| 87 | 4.61 to 4.71 | 1.16 | 0.10 | 0.955 | Na 34% |
| 88 | 4.68 to 4.76 | 1.21 | 0.11 | 0.954 | K 37% |
| 89 | 4.76 to 4.85 | 1.23 | 0.11 | 0.952 | K 36% |
| 90 | 4.80 to 4.88 | 1.18 | 0.13 | 0.951 | K 39% |
| 91 | 4.88 to 5.01 | 1.22 | 0.10 | 0.949 | K 43% |
| 92 | 4.99 to 5.12 | 1.20 | 0.06 | 0.947 | K 37% |
| 93 | 5.10 to 5.21 | 1.14 | 0.08 | 0.945 | Ag 35% |
| 94 | 5.19 to 5.29 | 1.21 | 0.11 | 0.943 | Na 38% |
| 95 | 5.25 to 5.34 | 1.11 | 0.14 | 0.942 | Na 39% |
| 96 | 5.33 to 5.42 | 1.20 | 0.09 | 0.940 | Na 36% |
| 97 | 5.41 to 5.52 | 0.95 | 0.13 | 0.939 | Na 40% |
| 98 | 5.52 to 5.61 | 1.15 | 0.10 | 0.936 | Na 37% |
| 99 | 5.59 to 5.67 | 1.22 | 0.09 | 0.935 | Na 40% |
| 100 | 5.66 to 5.79 | 1.22 | 0.07 | 0.933 | Na 49% |
| 101 | 5.75 to 5.82 | 1.28 | 0.07 | 0.932 | Na 43% |
| 102 | 5.82 to 6.03 | 1.28 | 0.08 | 0.929 | Na 41% |
| 103 | 5.97 to 6.08 | 1.15 | 0.12 | 0.926 | Na 45% |
| 104 | 6.04 to 6.16 | 1.13 | 0.19 | 0.924 | Na 43% |
| 105 | 6.12 to 6.25 | 1.02 | 0.10 | 0.922 | Na 46% |
| 106 | 6.25 to 6.34 | 1.04 | 0.13 | 0.920 | Na 43% |
| 107 | 6.32 to 6.44 | 1.00 | 0.09 | 0.918 | O 45% |
| 108 | 6.42 to 6.52 | 0.93 | 0.08 | 0.915 | Na 46% |
| 109 | 6.54 to 6.64 | 1.10 | 0.09 | 0.912 | O 54% |
| 110 | 6.73 to 6.88 | 1.03 | 0.13 | 0.907 | O 57% |
| 111 | 6.86 to 6.98 | 1.01 | 0.12 | 0.904 | O 74% |
| 112 | 7.10 to 7.15 | 0.97 | 0.03 | 0.899 | O 50% |
| 113 | 7.22 to 7.33 | 1.05 | 0.06 | 0.894 | O 75% |
| 114 | 7.34 to 7.43 | 1.09 | 0.08 | 0.891 | Na 47% |
| 115 | 7.41 to 7.54 | 1.03 | 0.13 | 0.889 | O 64% |
| 116 | 7.53 to 7.59 | 1.10 | 0.07 | 0.887 | O 60% |
| 117 | 7.70 to 7.75 | 1.40 | 0.03 | 0.882 | O 62% |
| 118 | 7.89 to 7.95 | 1.51 | 0.10 | 0.876 | O 74% |
| 119 | 8.00 to 8.09 | 1.00 | 0.06 | 0.873 | O 69% |
| 120 | 8.14 to 8.20 | 1.48 | 0.09 | 0.869 | O 67% |
| 121 | 8.22 to 8.31 | 1.23 | 0.11 | 0.866 | O 62% |
| 122 | 8.30 to 8.37 | 1.29 | 0.09 | 0.864 | O 70% |
| 123 | 8.34 to 8.48 | 1.45 | 0.13 | 0.862 | O 76% |
| 124 | 8.43 to 8.61 | 1.22 | 0.08 | 0.859 | O 78% |
| 125 | 8.52 to 8.65 | 1.28 | 0.07 | 0.857 | O 78% |
| 126 | 8.69 to 8.78 | 1.17 | 0.05 | 0.852 | O 80% |
| 127 | 8.76 to 8.88 | 1.14 | 0.05 | 0.850 | O 80% |
| 128 | 8.90 to 9.06 | 0.98 | 0.08 | 0.845 | O 84% |
| 129 | 9.07 to 9.19 | 1.14 | 0.08 | 0.840 | O 80% |
| 130 | 9.20 to 9.31 | 1.17 | 0.09 | 0.836 | O 79% |
| 131 | 9.28 to 9.37 | 1.10 | 0.13 | 0.833 | O 81% |
| 132 | 9.37 to 9.47 | 1.12 | 0.08 | 0.830 | O 83% |
| 133 | 9.44 to 9.61 | 1.02 | 0.09 | 0.827 | O 84% |
| 134 | 9.59 to 9.73 | 1.06 | 0.10 | 0.823 | O 82% |
| 135 | 9.67 to 9.85 | 1.11 | 0.07 | 0.820 | O 80% |
| 136 | 9.77 to 9.98 | 1.16 | 0.10 | 0.815 | O 83% |
| 137 | 10.05 to 10.18 | 1.31 | 0.03 | 0.808 | O 74% |
| 138 | 10.27 to 10.38 | 1.17 | 0.05 | 0.800 | O 74% |
| 139 | 10.35 to 10.50 | 1.16 | 0.06 | 0.797 | O 68% |
| 140 | 10.54 to 10.63 | 1.13 | 0.08 | 0.792 | O 79% |
| 141 | 10.61 to 10.71 | 1.17 | 0.04 | 0.789 | O 85% |
| 142 | 10.72 to 10.85 | 1.20 | 0.08 | 0.785 | O 84% |
| 143 | 10.90 to 11.00 | 1.08 | 0.04 | 0.779 | O 84% |
| 144 | 11.01 to 11.19 | 1.03 | 0.03 | 0.775 | O 81% |
| 145 | 11.33 to 11.43 | 0.88 | 0.07 | 0.764 | O 81% |
| 146 | 11.45 to 11.83 | 1.12 | 0.10 | 0.756 | O 90% |
| 147 | 11.88 to 12.07 | 0.89 | 0.11 | 0.743 | O 92% |
| 148 | 12.01 to 12.31 | 1.11 | 0.05 | 0.735 | O 94% |
| 149 | 12.25 to 12.58 | 1.04 | 0.05 | 0.727 | O 94% |
| 150 | 12.49 to 12.74 | 1.32 | 0.09 | 0.718 | O 91% |
| 151 | 12.72 to 12.97 | 1.05 | 0.11 | 0.711 | O 94% |
| 152 | 12.91 to 13.62 | 0.95 | 0.05 | 0.694 | O 94% |
| 153 | 13.91 to 14.06 | 0.88 | 0.11 | 0.670 | O 95% |
| 154 | 14.03 to 14.28 | 0.38 | 0.11 | 0.665 | O 95% |
| 155 | 14.85 to 14.89 | 0.36 | 0.01 | 0.637 | O 97% |
| 156 | 15.26 to 15.30 | 0.22 | 0.01 | 0.622 | O 95% |
| 157 | 16.48 to 16.62 | 0.27 | 0.00 | 0.576 | O 91% |
| 158 | 17.22 to 17.24 | 0.31 | 0.00 | 0.550 | O 98% |
| 159 | 17.54 to 17.56 | 0.34 | 0.00 | 0.539 | O 98% |
| 160 | 18.36 to 18.53 | 0.46 | 0.01 | 0.507 | O 89% |
| 161 | 18.66 to 18.84 | 0.39 | 0.04 | 0.496 | O 90% |
| 162 | 18.79 to 19.05 | 0.44 | 0.04 | 0.492 | O 91% |

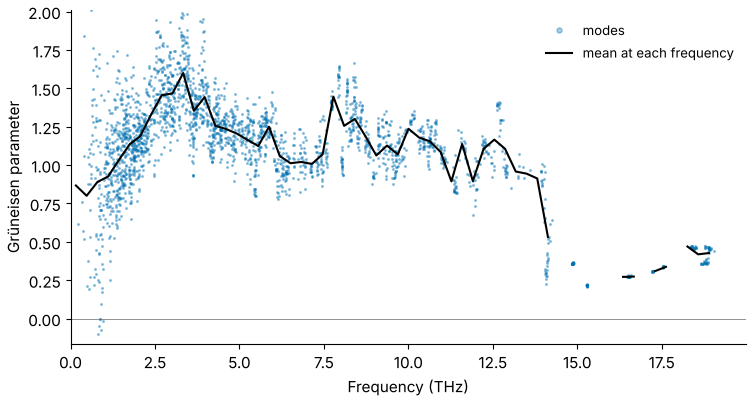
The volume Grüneisen parameters of 2,500 modes of S17 picked at random from the mesh, of which 11 lie outside the plot. A positive one softens as the crystal swells. Modes with a negative one hold 0.3% of the heat capacity at 300 K.

#### Expansion to first order

Warming at a fixed cell builds up a thermal pressure, positive in compression, whose slope with temperature is Σ c·γᵢ/V over the modes, where c is a mode's heat capacity. Letting the cell yield turns that into α = S·Σ c·γ/V. At 300 K, Cv = 2.7287 k per atom and V = 19.142 Å³ per atom, so Cv/V = 1.9682 MPa/K.

| Direction | γ, weighted by heat capacity | Thermal pressure's slope (MPa/K) | α (10⁻⁶/K) |
| --- | --- | --- | --- |
| xx | 1.068 | 2.102 | 13.50 |
| yy | 1.227 | 2.415 | 17.08 |
| zz | 1.201 | 2.364 | 27.80 |
| yz | 0.031 | 0.062 | −7.39 |
| xz | −0.012 | −0.023 | 2.99 |
| xy | 0.049 | 0.097 | −0.76 |

The first three add up to a volume coefficient of 58.4×10⁻⁶/K, and the shears are engineering strains. The tensor's principal values are 13.3, 15.9, 29.1×10⁻⁶/K. Zero-point motion alone swells the static cell by 0.76% in volume. The heat capacity at constant pressure adds T·V·α·C·α, which is 0.0560 k per atom at 300 K.

| T (K) | γ = αBV/Cv | α along a (10⁻⁶/K) | along b | along c | α volume | Volume over the static one (%) | Cp (J/(K mol of atoms)) |
| --- | --- | --- | --- | --- | --- | --- | --- |
| 30 | 1.147 | 2.03 | 1.89 | 6.90 | 13.29 | 0.778 | 5.179 |
| 40 | 1.177 | 3.49 | 3.49 | 9.30 | 19.08 | 0.794 | 7.248 |
| 50 | 1.192 | 4.77 | 5.03 | 11.32 | 24.14 | 0.816 | 9.055 |
| 75 | 1.201 | 7.20 | 8.24 | 15.24 | 33.91 | 0.889 | 12.648 |
| 100 | 1.196 | 8.91 | 10.59 | 18.02 | 40.78 | 0.983 | 15.300 |
| 125 | 1.189 | 10.17 | 12.31 | 20.02 | 45.73 | 1.092 | 17.302 |
| 150 | 1.181 | 11.10 | 13.58 | 21.47 | 49.34 | 1.211 | 18.831 |
| 200 | 1.167 | 12.33 | 15.26 | 23.32 | 54.00 | 1.470 | 20.940 |
| 250 | 1.156 | 13.05 | 16.25 | 24.37 | 56.71 | 1.748 | 22.268 |
| 300 | 1.149 | 13.50 | 16.88 | 25.02 | 58.38 | 2.036 | 23.154 |
| 350 | 1.144 | 13.79 | 17.29 | 25.43 | 59.47 | 2.330 | 23.779 |
| 400 | 1.141 | 13.99 | 17.57 | 25.71 | 60.22 | 2.630 | 24.242 |
| 450 | 1.138 | 14.14 | 17.78 | 25.91 | 60.75 | 2.932 | 24.601 |
| 500 | 1.136 | 14.24 | 17.93 | 26.06 | 61.14 | 3.237 | 24.892 |
| 600 | 1.133 | 14.38 | 18.13 | 26.25 | 61.67 | 3.851 | 25.343 |
| 700 | 1.132 | 14.47 | 18.25 | 26.37 | 61.99 | 4.470 | 25.693 |
| 800 | 1.130 | 14.53 | 18.33 | 26.45 | 62.20 | 5.091 | 25.987 |
| 900 | 1.130 | 14.57 | 18.39 | 26.50 | 62.35 | 5.714 | 26.247 |

Under 30 K the mesh is too coarse for the few modes that count. By 1000 K the strain from warming has passed 1.7% in the mean or 3% in one direction, and a theory of first order gives no value.

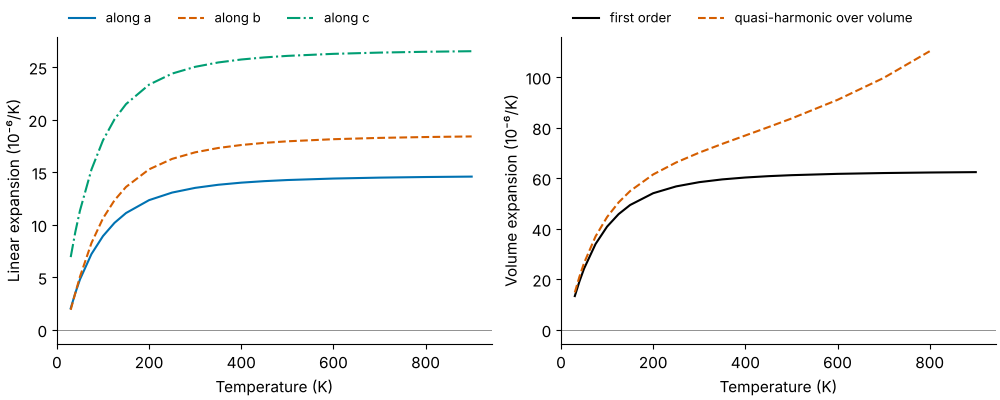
The coefficients of thermal expansion of S17, along the conventional cell's axes to first order (left) and of its volume (right). The first-order curves end before the strain from warming passes 1.7% in the mean or 3% in one direction. The quasi-harmonic curve ends where its least free energy leaves the volumes in the fit, or at 1,000 K.

#### The quasi-harmonic approximation over volume

At each of these volumes the cell's shape and the atoms were relaxed in the static potential, and the phonons were calculated again. Energies are in meV per atom, the static one being measured from the static minimum.

| Change (%) | Volume (Å³/atom) | Static energy | Static pressure (GPa) | Lowest mode (THz) | Mean (THz) | Phonons' free energy at 0 K | 300 K | 600 K | 900 K | In the fit |
| --- | --- | --- | --- | --- | --- | --- | --- | --- | --- | --- |
| −3.5 | 18.472 | 3.07 | 1.524 | 0.15 | 5.874 | 36.44 | −24.19 | −162.31 | −339.63 | yes |
| −2.0 | 18.759 | 0.97 | 0.829 | 0.15 | 5.783 | 35.87 | −25.57 | −164.89 | −343.46 | yes |
| −1.0 | 18.950 | 0.24 | 0.400 | 0.14 | 5.723 | 35.50 | −26.52 | −166.69 | −346.12 | yes |
| 0.0 | 19.142 | 0.00 | 0.000 | 0.14 | 5.665 | 35.14 | −27.46 | −168.48 | −348.77 | yes |
| 1.0 | 19.333 | 0.23 | −0.375 | 0.14 | 5.609 | 34.79 | −28.41 | −170.26 | −351.42 | yes |
| 2.0 | 19.525 | 0.88 | −0.723 | 0.14 | 5.553 | 34.45 | −29.39 | −172.13 | −354.19 | yes |
| 3.5 | 19.812 | 2.61 | −1.197 | 0.13 | 5.475 | 33.96 | −30.79 | −174.81 | −358.18 | yes |
| 5.0 | 20.099 | 5.14 | −1.614 | 0.13 | 5.401 | 33.50 | −32.20 | −177.49 | −362.17 | yes |
| 7.0 | 20.482 | 9.57 | −2.071 | 0.13 | 5.312 | 32.95 | −34.14 | −181.24 | −367.75 | yes |
| 9.5 | 20.960 | 16.38 | −2.462 | 0.11 | 5.232 | 32.46 | −36.05 | −184.96 | −373.31 | no |

Modes that are imaginary or under 0.1 THz are left out of the sums, and take their entropy with them. So the fit uses the longest run of volumes round the static one in which a real lowest mode keeps a third of its frequency, the share that is left out changes by under 0.05%, the cell relaxed, and the results lie on smooth curves.

The static energy is fitted by a third-order Birch–Murnaghan curve, which gives the calculated pressures within 0.03 GPa, and the phonons' free energy by a parabola, which misses it at 300 K by at most 0.027 meV per atom. Their sum F is least at the equilibrium volume. There B = V·∂²F/∂V², α = (∂s/∂V)/B with s the entropy, and Cp = Cv + T·V·B·α².

| T (K) | Volume (Å³/atom) | B (GPa) | α volume (10⁻⁶/K) | The same to first order | Cp (J/(K mol of atoms)) |
| --- | --- | --- | --- | --- | --- |
| 0 | 19.2869 | 37.7 | 0.0 | 0.0 | 0.000 |
| 50 | 19.2979 | 37.4 | 26.4 | 24.1 | 9.144 |
| 75 | 19.3135 | 37.0 | 36.9 | 33.9 | 12.751 |
| 100 | 19.3331 | 36.7 | 44.6 | 40.8 | 15.413 |
| 125 | 19.3562 | 36.3 | 50.4 | 45.7 | 17.422 |
| 150 | 19.3818 | 35.8 | 54.9 | 49.3 | 18.957 |
| 200 | 19.4386 | 35.0 | 61.4 | 54.0 | 21.077 |
| 250 | 19.5004 | 34.1 | 66.2 | 56.7 | 22.424 |
| 300 | 19.5672 | 33.2 | 70.1 | 58.4 | 23.339 |
| 350 | 19.6376 | 32.2 | 73.5 | 59.5 | 24.004 |
| 400 | 19.7115 | 31.3 | 76.9 | 60.2 | 24.519 |
| 450 | 19.7893 | 30.3 | 80.2 | 60.8 | 24.945 |
| 500 | 19.8702 | 29.3 | 83.6 | 61.1 | 25.316 |
| 600 | 20.0441 | 27.3 | 91.0 | 61.7 | 25.983 |
| 700 | 20.2360 | 25.2 | 99.6 | 62.0 | 26.640 |
| 800 | 20.4491 | 23.0 | 110.2 | 62.2 | 27.364 |

By 900 K the least free energy has left the volumes in the fit, and no value is given.

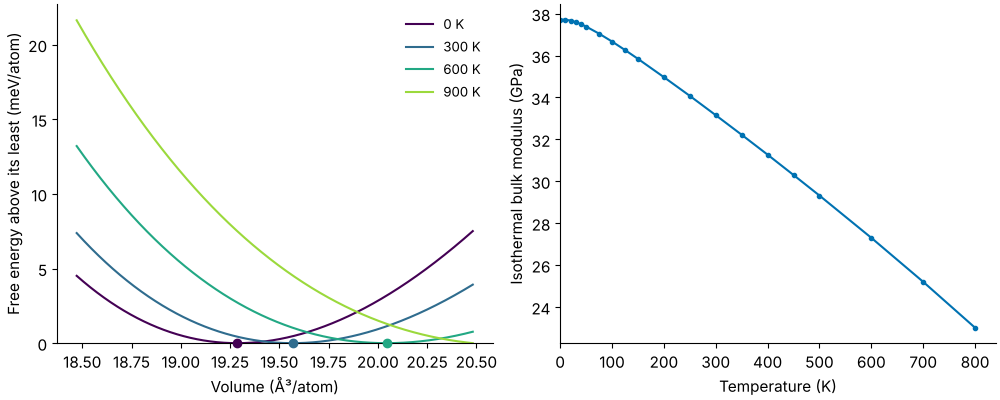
The fitted quasi-harmonic free energy of S17 against volume, each curve measured from its own lowest value, with a dot on each minimum that lies inside the range (left). The bulk modulus is the curvature at the minimum (right).

#### Error bars

The first-order calculation was repeated with a supercell of 864 atoms, a mesh of 6×4×4 and strains of ±1.0%. Its lowest mode is 0.21 THz. At 300 K the two runs give the following.

| Run | α along a (10⁻⁶/K) | along b | along c | α volume | γ = αBV/Cv | Static B (GPa) | Cp (J/(K mol of atoms)) | Entropy (J/(K mol of atoms)) |
| --- | --- | --- | --- | --- | --- | --- | --- | --- |
| Main | 13.50 | 16.88 | 25.02 | 58.38 | 1.15 | 38.75 | 23.15 | 36.31 |
| Repeated | 15.64 | 16.85 | 25.35 | 59.70 | 1.18 | 38.75 | 23.18 | 36.31 |

The fit over volume was repeated without an outer volume.

| Fit | B (GPa) | α volume (10⁻⁶/K) |
| --- | --- | --- |
| All volumes | 33.15 | 70.07 |
| Without the smallest | 33.33 | 69.78 |
| Without the largest | 33.52 | 69.08 |

| Value | Source | Arithmetic | Change |
| --- | --- | --- | --- |
| Volume expansion, first order (10⁻⁶/K) | supercell, mesh and strain | 59.70 − 58.38 | 1.32 |
| Volume expansion, first order (10⁻⁶/K) | the two theories | 70.07 − 58.38 | 11.69 |
| Volume expansion, quasi-harmonic over volume (10⁻⁶/K) | the two theories | 58.38 − 70.07 | −11.69 |
| Volume expansion, quasi-harmonic over volume (10⁻⁶/K) | the fit's range | 69.08 − 70.07 | −0.99 |
| Grüneisen parameter, αBV/Cv | supercell, mesh and strain | 1.18 − 1.15 | 0.03 |
| Grüneisen parameter, αBV/Cv | the two theories | 11.69 × 0.0197, which is BV/Cv in 10⁶ K | 0.23 |
| Cp (J/(K mol of atoms)) | supercell, mesh and strain | 23.18 − 23.15 | 0.03 |
| Cp (J/(K mol of atoms)) | the expansion's bar | 2 × 11.76/58.38 × 0.47, which is Cp − Cv | 0.19 |
| Vibrational entropy (J/(K mol of atoms)) | supercell, mesh and strain | 36.31 − 36.31 | 0.00 |
| Static bulk modulus (GPa) | supercell, mesh and strain | 38.75 − 38.75 | 0.00 |
| Bulk modulus, quasi-harmonic over volume (GPa) | the fit's range | 33.52 − 33.15 | 0.37 |

A value's bar is the root of the sum of the squares of its changes, and at least one in the last place that is printed.

### The polymorph's values

| At 300 K | Value | Error bar | The bar covers |
| --- | --- | --- | --- |
| Volume expansion, first order (10⁻⁶/K) | 58.4 | ±11.8 | supercell, mesh and strain; the two theories |
| Volume expansion, quasi-harmonic over volume (10⁻⁶/K) | 70.1 | ±11.7 | the two theories; the fit's range |
| Grüneisen parameter, αBV/Cv | 1.15 | ±0.23 | supercell, mesh and strain; the two theories |
| Cp (J/(K mol of atoms)) | 23.15 | ±0.19 | supercell, mesh and strain; the expansion's bar |
| Vibrational entropy (J/(K mol of atoms)) | 36.31 | ±0.01 | supercell, mesh and strain |
| Static bulk modulus (GPa) | 38.7 | ±0.1 | supercell, mesh and strain |
| Bulk modulus, quasi-harmonic over volume (GPa) | 33.2 | ±0.4 | the fit's range |
| Cp (J/(g K)) | 0.277 | ±0.002 | supercell, mesh and strain; the expansion's bar |
| Debye temperature of the hot limit, from the mean square frequency (K) | 440 | not calculated | nothing |

The linear expansion of S17 at 300 K, to first order and in 10⁻⁶/K, is:

| Run | Along a | Along b | Along c | Least principal value | Middle | Greatest |
| --- | --- | --- | --- | --- | --- | --- |
| Main | 13.5 | 16.9 | 25.0 | 13.3 | 15.9 | 29.1 |
| Repeated with other settings | 15.6 | 16.9 | 25.3 | 13.0 | 17.7 | 29.0 |

As a test, six supercells were drawn from the harmonic phonons' own distribution of displacements, with zero-point motion. This is the rms force that the harmonic constants miss in them, as a share of the whole, at the first of 100, 300 and 600 K where it passes 40%. The test's supercell is smaller than the phonons', and has harmonic constants of its own. A large share need not shift an element's mean frequency much.

| T (K) | All atoms of S17 | O | Na | K | Ag | Hg | Tl |
| --- | --- | --- | --- | --- | --- | --- | --- |
| 300 | 32% | 30% | 32% | 33% | 41% | 29% | 31% |
| 600 | 46% | 44% | 42% | 49% | 52% | 44% | 45% |

No bar covers anharmonicity beyond the quasi-harmonic level or the functional's error. In S17 46% of the rms force at 600 K isn't harmonic, so its values at that temperature and above are rough. For Ag in S17 41% of the rms force isn't harmonic at 300 K, so that element's motion is rough from there. No separate long-range electric term is added to the phonons, so the splitting of longitudinal from transverse optical modes is missing at Γ and rough near it. Values above room temperature assume that the phase survives.

## Powder patterns and thermal motion of polymorph S17

DFT here is VASP in r²SCAN+rVV10.

The phonons here are calculated in the learned interatomic potential that was used for the structure search.

A powder pattern is how a laboratory would recognise the phase. The lines' places follow from the cell by Bragg's law, λ = 2d sin θ, and their strengths from the structure factor F = Σ f·exp(−2π² g·U·g)·exp(2πi g·r), summed over the atoms. Here g is the reciprocal vector of length 1/d, r an atom's place, U its tensor of mean square displacements, and f its scattering strength. For X-rays f starts at the atomic number and falls with sin θ/λ, and for neutrons it's a fixed length, which doesn't grow with the atomic number. Both come from standard tables for neutral, natural atoms. The wavelength is set to λ = 1.5406 Å (copper Kα₁) throughout.

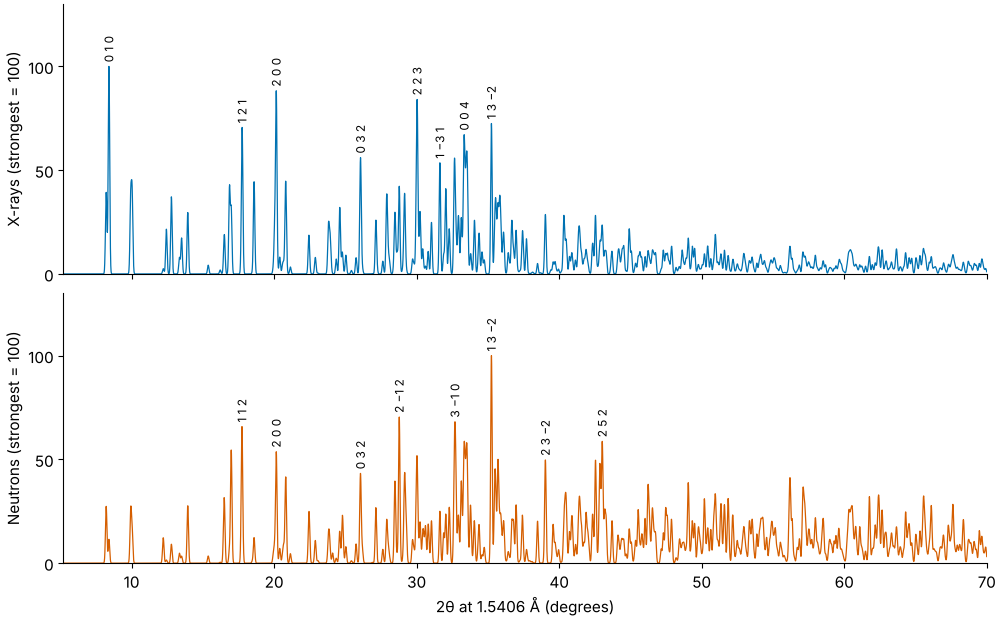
The calculated powder pattern of S17, for X-rays (top) and neutrons (bottom). Lines are given a full width of 0.12°, and some strong peaks are labelled, in the conventional cell of S17, by the reflection that adds the most at their top.

### Polymorph S17

DFT's static cell, in P1, has a = 8.914, b = 11.045 and c = 11.217 Å, with α = 72.3°, β = 82.7° and γ = 80.6°. The thermal strain comes from the learned potential's phonons in twelve strained cells. To first order it is the elastic compliance times Σ E·γ/V, where E is a mode's energy with its zero-point part, γ its Grüneisen tensor and V the volume. At 300 K that gives 0.48%, 0.62% and 0.86% along a, b and c. The cell then has a = 8.957, b = 11.113 and c = 11.313 Å, with α = 72.5°, β = 82.7° and γ = 80.6°, which is 2.0% larger in volume. The fractional coordinates are left as DFT's.

#### Thermal motion

An atom of mass m has U = Σ E·e·e*/(m·ω²), averaged over the mesh's wave vectors and summed over the branches, where E is a mode's energy with its zero-point part and e the atom's part of its eigenvector. These come from the learned potential's harmonic phonons, on a mesh of 8×6×6. A finite mesh misses a little of the longest waves' motion. At 300 K the distinct sites have the following, in Å², with B = 8π²U for the mean.

| Element and Wyckoff letter | x | y | z | Least U | Middle | Greatest | Mean U | B |
| --- | --- | --- | --- | --- | --- | --- | --- | --- |
| O a | 0.2787 | 0.8448 | 0.1282 | 0.0133 | 0.0191 | 0.0289 | 0.0204 | 1.61 |
| O a | 0.0996 | 0.2728 | 0.7524 | 0.0127 | 0.0135 | 0.0255 | 0.0172 | 1.36 |
| O a | 0.6080 | 0.7057 | 0.9995 | 0.0116 | 0.0156 | 0.0224 | 0.0165 | 1.30 |
| O a | 0.4790 | 0.3494 | 0.6261 | 0.0115 | 0.0168 | 0.0190 | 0.0157 | 1.24 |
| O a | 0.9119 | 0.2612 | 0.0280 | 0.0110 | 0.0149 | 0.0198 | 0.0152 | 1.20 |
| O a | 0.4936 | 0.0250 | 0.8707 | 0.0119 | 0.0165 | 0.0212 | 0.0165 | 1.31 |
| O a | 0.1368 | 0.5023 | 0.9673 | 0.0128 | 0.0150 | 0.0178 | 0.0152 | 1.20 |
| O a | 0.0736 | 0.1419 | 0.5252 | 0.0107 | 0.0148 | 0.0335 | 0.0197 | 1.55 |
| O a | 0.4572 | 0.2131 | 0.4020 | 0.0109 | 0.0136 | 0.0172 | 0.0139 | 1.10 |
| O a | 0.9210 | 0.6637 | 0.2582 | 0.0135 | 0.0170 | 0.0216 | 0.0174 | 1.37 |
| O a | 0.8828 | 0.9921 | 0.3498 | 0.0135 | 0.0253 | 0.0324 | 0.0237 | 1.87 |
| O a | 0.9723 | 0.8129 | 0.7698 | 0.0113 | 0.0157 | 0.0224 | 0.0164 | 1.30 |
| O a | 0.2061 | 0.2397 | 0.2110 | 0.0121 | 0.0137 | 0.0196 | 0.0151 | 1.20 |
| O a | 0.2534 | 0.6255 | 0.6369 | 0.0139 | 0.0167 | 0.0315 | 0.0207 | 1.63 |
| O a | 0.5326 | 0.0782 | 0.1969 | 0.0108 | 0.0177 | 0.0236 | 0.0174 | 1.37 |
| O a | 0.2468 | 0.4870 | 0.4002 | 0.0119 | 0.0123 | 0.0137 | 0.0126 | 1.00 |
| O a | 0.8588 | 0.9537 | 0.0183 | 0.0129 | 0.0158 | 0.0184 | 0.0157 | 1.24 |
| O a | 0.8009 | 0.1410 | 0.7192 | 0.0102 | 0.0174 | 0.0211 | 0.0162 | 1.28 |
| Na a | 0.7856 | 0.0918 | 0.1525 | 0.0148 | 0.0169 | 0.0201 | 0.0173 | 1.36 |
| Na a | 0.9325 | 0.1444 | 0.8849 | 0.0134 | 0.0151 | 0.0196 | 0.0160 | 1.27 |
| Na a | 0.2005 | 0.2952 | 0.3923 | 0.0116 | 0.0125 | 0.0185 | 0.0142 | 1.12 |
| Na a | 0.0862 | 0.0804 | 0.3450 | 0.0156 | 0.0218 | 0.0299 | 0.0224 | 1.77 |
| Na a | 0.7474 | 0.9417 | 0.8431 | 0.0157 | 0.0181 | 0.0220 | 0.0186 | 1.47 |
| Na a | 0.2005 | 0.6891 | 0.8081 | 0.0142 | 0.0170 | 0.0225 | 0.0179 | 1.41 |
| Na a | 0.2322 | 0.4339 | 0.6117 | 0.0119 | 0.0130 | 0.0193 | 0.0147 | 1.16 |
| K a | 0.2725 | 0.7267 | 0.3903 | 0.0154 | 0.0226 | 0.0253 | 0.0211 | 1.67 |
| K a | 0.2078 | 0.5906 | 0.1676 | 0.0143 | 0.0180 | 0.0252 | 0.0192 | 1.51 |
| K a | 0.3407 | 0.1348 | 0.6580 | 0.0154 | 0.0193 | 0.0221 | 0.0189 | 1.50 |
| K a | 0.3035 | 0.1067 | 0.0465 | 0.0130 | 0.0190 | 0.0271 | 0.0197 | 1.55 |
| K a | 0.7321 | 0.1361 | 0.4814 | 0.0146 | 0.0249 | 0.0378 | 0.0257 | 2.03 |
| K a | 0.5884 | 0.8691 | 0.1286 | 0.0121 | 0.0202 | 0.0304 | 0.0209 | 1.65 |
| K a | 0.8959 | 0.6857 | 0.0044 | 0.0146 | 0.0164 | 0.0242 | 0.0184 | 1.45 |
| Ag a | 0.7813 | 0.4895 | 0.3043 | 0.0130 | 0.0163 | 0.0353 | 0.0215 | 1.70 |
| Ag a | 0.5783 | 0.5115 | 0.1193 | 0.0144 | 0.0183 | 0.0240 | 0.0189 | 1.49 |
| Ag a | 0.3928 | 0.4392 | 0.9515 | 0.0130 | 0.0163 | 0.0396 | 0.0229 | 1.81 |
| Ag a | 0.6068 | 0.6253 | 0.8484 | 0.0102 | 0.0170 | 0.0255 | 0.0176 | 1.39 |
| Ag a | 0.7879 | 0.5089 | 0.6865 | 0.0120 | 0.0200 | 0.0385 | 0.0235 | 1.85 |
| Ag a | 0.6967 | 0.3590 | 0.9553 | 0.0143 | 0.0162 | 0.0265 | 0.0190 | 1.50 |
| Ag a | 0.9855 | 0.5387 | 0.4590 | 0.0121 | 0.0154 | 0.0189 | 0.0154 | 1.22 |
| Hg a | 0.0683 | 0.9000 | 0.0715 | 0.0112 | 0.0137 | 0.0174 | 0.0141 | 1.11 |
| Hg a | 0.0269 | 0.9761 | 0.6497 | 0.0101 | 0.0146 | 0.0187 | 0.0145 | 1.14 |
| Hg a | 0.4784 | 0.5380 | 0.6879 | 0.0105 | 0.0128 | 0.0275 | 0.0169 | 1.34 |
| Hg a | 0.6397 | 0.8385 | 0.6252 | 0.0195 | 0.0338 | 0.0672 | 0.0402 | 3.17 |
| Hg a | 0.8928 | 0.8231 | 0.3206 | 0.0118 | 0.0163 | 0.0170 | 0.0150 | 1.19 |
| Hg a | 0.9833 | 0.6869 | 0.6292 | 0.0115 | 0.0218 | 0.0303 | 0.0212 | 1.67 |
| Hg a | 0.6418 | 0.6691 | 0.4488 | 0.0147 | 0.0286 | 0.0330 | 0.0255 | 2.01 |
| Hg a | 0.0974 | 0.3896 | 0.8612 | 0.0111 | 0.0128 | 0.0206 | 0.0148 | 1.17 |
| Tl a | 0.4574 | 0.2779 | 0.1885 | 0.0106 | 0.0108 | 0.0146 | 0.0120 | 0.95 |
| Tl a | 0.9203 | 0.2979 | 0.6016 | 0.0086 | 0.0149 | 0.0200 | 0.0145 | 1.14 |
| Tl a | 0.4970 | 0.4182 | 0.4121 | 0.0091 | 0.0104 | 0.0142 | 0.0112 | 0.89 |
| Tl a | 0.9832 | 0.3620 | 0.1544 | 0.0099 | 0.0140 | 0.0154 | 0.0131 | 1.03 |
| Tl a | 0.3868 | 0.8462 | 0.9055 | 0.0095 | 0.0146 | 0.0179 | 0.0140 | 1.10 |
| Tl a | 0.4307 | 0.0049 | 0.3951 | 0.0122 | 0.0212 | 0.0306 | 0.0213 | 1.68 |
| Tl a | 0.5803 | 0.2212 | 0.8181 | 0.0094 | 0.0133 | 0.0169 | 0.0132 | 1.04 |

| T (K) | Mean U of O | Mean U of Na | Mean U of K | Mean U of Ag | Mean U of Hg | Mean U of Tl |
| --- | --- | --- | --- | --- | --- | --- |
| 0 | 0.0043 | 0.0042 | 0.0038 | 0.0022 | 0.0017 | 0.0014 |
| 100 | 0.0073 | 0.0071 | 0.0077 | 0.0069 | 0.0069 | 0.0049 |
| 200 | 0.0119 | 0.0120 | 0.0140 | 0.0133 | 0.0136 | 0.0095 |
| 300 | 0.0170 | 0.0173 | 0.0206 | 0.0198 | 0.0203 | 0.0142 |
| 400 | 0.0222 | 0.0228 | 0.0272 | 0.0264 | 0.0270 | 0.0189 |
| 600 | 0.0328 | 0.0338 | 0.0406 | 0.0395 | 0.0405 | 0.0283 |
| 900 | 0.0488 | 0.0504 | 0.0608 | 0.0592 | 0.0607 | 0.0424 |

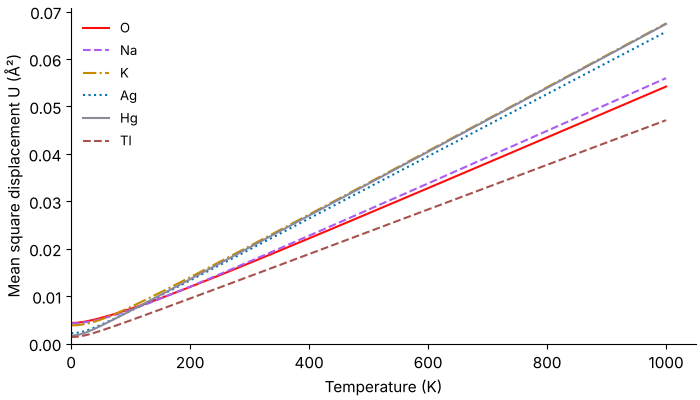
The harmonic mean square displacement along one direction in S17, averaged over directions and over each element's atoms. What remains at 0 K is zero-point motion.

#### The strongest X-ray line, worked through

For 0 1 0, d = 10.5037 Å, so 2θ = 8.41° and sin θ/λ = 0.0476 per Å. Each element's sum is over its atoms in the calculated cell of 54, and holds their phases and thermal factors.

| Element | f (electrons) | Sum, real part | Imaginary part |
| --- | --- | --- | --- |
| O | 7.82 | 2.033 | 2.397 |
| Na | 10.61 | 1.689 | 1.890 |
| K | 18.27 | 1.394 | −1.052 |
| Ag | 46.22 | −6.206 | 0.134 |
| Hg | 79.00 | 0.159 | −3.861 |
| Tl | 79.91 | −0.241 | 3.378 |

Adding f times each sum gives |F| = 234.5 electrons. The line's strength is |F|² times the number of equivalent reflections, 2, times the Lorentz and polarisation factor (1 + cos²2θ)/(sin²θ·cos θ) = 368.9. Neutrons have the same form without the factor 1 + cos²2θ.

#### Lines

From 2θ = 3.1° to 70°, 749 distinct reflections reach 1% of the strongest for X-rays or for neutrons. These are the 150 strongest. Reflections that overlap are listed apart.

| h k l | d (Å) | 2θ (°) | Equivalents | X-ray F (electrons) | X-ray strength (strongest = 100) | Neutron F (fm) | Neutron strength (strongest = 100) |
| --- | --- | --- | --- | --- | --- | --- | --- |
| 0 0 1 | 10.7500 | 8.22 | 2 | 143.5 | 39.2 | 21.0 | 27.4 |
| 0 1 0 | 10.5037 | 8.41 | 2 | 234.5 | 100.0 | 13.9 | 11.5 |
| 0 1 1 | 8.8934 | 9.94 | 2 | 164.9 | 35.3 | 24.1 | 24.7 |
| 1 0 0 | 8.8056 | 10.04 | 2 | 171.3 | 37.4 | 19.1 | 15.2 |
| 1 1 0 | 7.2357 | 12.22 | 2 | 54.5 | 2.5 | 20.8 | 12.2 |
| 1 0 1 | 7.1089 | 12.44 | 2 | 161.6 | 21.6 | 7.5 | 1.5 |
| 1 1 1 | 6.9143 | 12.79 | 2 | 218.4 | 37.2 | 18.8 | 9.1 |
| 1 0 −1 | 6.5494 | 13.51 | 2 | 157.3 | 17.3 | 12.0 | 3.3 |
| 1 −1 0 | 6.3473 | 13.94 | 2 | 212.6 | 29.6 | 35.6 | 27.6 |
| 1 1 −1 | 5.3768 | 16.47 | 2 | 88.2 | 3.6 | 27.5 | 11.9 |
| 0 2 1 | 5.3635 | 16.51 | 2 | 184.0 | 15.7 | 35.4 | 19.5 |
| 0 2 0 | 5.2519 | 16.87 | 2 | 304.5 | 41.2 | 20.4 | 6.2 |
| 1 −1 1 | 5.2139 | 16.99 | 2 | 263.5 | 30.4 | 60.6 | 54.2 |
| 1 1 2 | 4.9974 | 17.73 | 2 | 229.0 | 21.0 | 56.9 | 43.8 |
| 1 2 1 | 4.9891 | 17.76 | 2 | 361.1 | 52.1 | 42.6 | 24.6 |
| 1 0 2 | 4.7681 | 18.59 | 2 | 349.5 | 44.4 | 31.5 | 12.2 |
| 1 0 −2 | 4.4265 | 20.04 | 2 | 261.8 | 21.3 | 25.9 | 7.1 |
| 2 0 0 | 4.4028 | 20.15 | 2 | 528.5 | 86.0 | 70.8 | 52.9 |
| 1 −2 0 | 4.2689 | 20.79 | 2 | 240.1 | 16.6 | 37.0 | 13.6 |
| 0 2 −1 | 4.2618 | 20.83 | 2 | 276.4 | 22.0 | 39.8 | 15.7 |
| 2 0 −1 | 3.9601 | 22.43 | 2 | 255.0 | 16.0 | 44.4 | 16.9 |
| 1 2 −1 | 3.9530 | 22.47 | 2 | 119.3 | 3.5 | 34.0 | 9.9 |
| 2 −1 0 | 3.8816 | 22.89 | 2 | 180.1 | 7.7 | 35.5 | 10.4 |
| 0 1 3 | 3.7340 | 23.81 | 2 | 304.1 | 20.1 | 33.2 | 8.4 |
| 2 1 2 | 3.7179 | 23.92 | 2 | 246.6 | 13.1 | 24.5 | 4.6 |
| 2 −1 1 | 3.6137 | 24.61 | 2 | 308.2 | 19.3 | 21.7 | 3.4 |
| 1 3 1 | 3.5907 | 24.78 | 2 | 214.1 | 9.2 | 46.9 | 15.6 |
| 0 0 3 | 3.5833 | 24.83 | 2 | 101.4 | 2.0 | 38.6 | 10.5 |
| 1 0 3 | 3.4201 | 26.03 | 2 | 235.5 | 10.0 | 37.8 | 9.2 |
| 1 2 3 | 3.4183 | 26.05 | 2 | 300.9 | 16.3 | 45.7 | 13.4 |
| 0 3 2 | 3.4150 | 26.07 | 2 | 386.2 | 26.8 | 54.3 | 18.9 |
| −1 1 3 | 3.2832 | 27.14 | 2 | 389.1 | 25.0 | 67.0 | 26.7 |
| −2 1 2 | 3.1962 | 27.89 | 2 | 443.2 | 30.6 | 56.5 | 18.0 |
| −1 3 1 | 3.1903 | 27.94 | 2 | 269.9 | 11.3 | 27.1 | 4.1 |
| 1 2 −2 | 3.1332 | 28.46 | 2 | 372.5 | 20.7 | 73.5 | 29.3 |
| 0 1 −3 | 3.1286 | 28.51 | 2 | 272.3 | 11.0 | 49.4 | 13.2 |
| 2 −1 2 | 3.0996 | 28.78 | 2 | 537.4 | 42.1 | 115.0 | 70.4 |
| 2 1 −2 | 3.0608 | 29.15 | 2 | 481.3 | 32.8 | 80.4 | 33.5 |
| −1 2 3 | 3.0486 | 29.27 | 2 | 111.8 | 1.8 | 58.2 | 17.4 |
| −1 3 2 | 3.0049 | 29.71 | 2 | 221.5 | 6.7 | 46.0 | 10.6 |
| 1 −1 3 | 2.9796 | 29.96 | 2 | 300.8 | 12.1 | 55.5 | 15.2 |
| 1 3 3 | 2.9772 | 29.99 | 2 | 351.6 | 16.5 | 52.1 | 13.4 |
| 2 3 2 | 2.9733 | 30.03 | 2 | 413.6 | 22.8 | 44.3 | 9.6 |
| 2 2 3 | 2.9714 | 30.05 | 2 | 595.3 | 47.1 | 73.6 | 26.6 |
| 2 −2 1 | 2.9545 | 30.23 | 2 | 428.2 | 24.1 | 53.7 | 14.0 |
| 3 1 0 | 2.9291 | 30.49 | 2 | 108.1 | 1.5 | 45.8 | 10.0 |
| 1 1 −3 | 2.9174 | 30.62 | 2 | 170.0 | 3.7 | 60.9 | 17.5 |
| 2 0 3 | 2.9002 | 30.81 | 2 | 292.9 | 10.8 | 61.1 | 17.5 |
| −2 2 2 | 2.8789 | 31.04 | 2 | 447.6 | 24.8 | 66.4 | 20.4 |
| 1 −3 1 | 2.8266 | 31.63 | 2 | 670.8 | 53.6 | 74.9 | 25.0 |
| 0 1 4 | 2.8036 | 31.89 | 2 | 279.7 | 9.1 | 57.0 | 14.3 |
| 3 2 1 | 2.7909 | 32.04 | 2 | 595.4 | 41.0 | 73.5 | 23.5 |
| 3 0 −1 | 2.7734 | 32.25 | 2 | 279.6 | 8.9 | 52.1 | 11.7 |
| 3 1 2 | 2.7688 | 32.31 | 2 | 317.4 | 11.5 | 65.5 | 18.4 |
| 1 4 1 | 2.7413 | 32.64 | 2 | 603.9 | 40.6 | 98.8 | 41.0 |
| 0 4 1 | 2.7381 | 32.68 | 2 | 316.3 | 11.1 | 37.1 | 5.8 |
| 3 −1 0 | 2.7347 | 32.72 | 2 | 373.3 | 15.4 | 101.4 | 43.0 |
| 3 2 0 | 2.7200 | 32.90 | 2 | 354.6 | 13.7 | 56.5 | 13.2 |
| 3 1 −1 | 2.7159 | 32.95 | 2 | 404.3 | 17.8 | 55.6 | 12.8 |
| 1 4 2 | 2.7020 | 33.13 | 2 | 492.6 | 26.1 | 95.8 | 37.5 |
| 0 0 4 | 2.6875 | 33.31 | 2 | 618.6 | 40.7 | 98.4 | 39.2 |
| 3 2 2 | 2.6831 | 33.37 | 2 | 396.5 | 16.7 | 36.6 | 5.4 |
| 0 4 2 | 2.6818 | 33.39 | 2 | 349.7 | 12.9 | 78.8 | 25.0 |
| −2 1 3 | 2.6764 | 33.45 | 2 | 489.0 | 25.2 | 71.8 | 20.7 |
| 2 0 −3 | 2.6722 | 33.51 | 2 | 370.4 | 14.4 | 60.3 | 14.5 |
| 3 0 2 | 2.6716 | 33.52 | 2 | 385.9 | 15.6 | 70.1 | 19.7 |
| −1 3 3 | 2.6673 | 33.57 | 2 | 534.8 | 29.9 | 76.4 | 23.3 |
| 3 −1 1 | 2.6523 | 33.77 | 2 | 249.1 | 6.4 | 76.7 | 23.2 |
| 1 0 4 | 2.6325 | 34.03 | 2 | 255.9 | 6.7 | 53.2 | 11.0 |
| 0 2 −3 | 2.6300 | 34.06 | 2 | 445.1 | 20.1 | 51.7 | 10.4 |
| −2 3 1 | 2.6057 | 34.39 | 2 | 320.0 | 10.2 | 48.3 | 8.9 |
| 2 −1 3 | 2.5915 | 34.58 | 2 | 327.4 | 10.5 | 32.2 | 3.9 |
| 1 3 −2 | 2.5444 | 35.25 | 2 | 877.8 | 72.5 | 165.7 | 100.0 |
| 1 3 4 | 2.5285 | 35.47 | 2 | 430.4 | 17.2 | 94.7 | 32.3 |
| 1 2 −3 | 2.5234 | 35.55 | 2 | 512.0 | 24.2 | 84.4 | 25.6 |
| 1 4 3 | 2.5143 | 35.68 | 2 | 378.7 | 13.1 | 57.6 | 11.8 |
| 1 0 −4 | 2.5126 | 35.71 | 2 | 371.1 | 12.6 | 93.6 | 31.2 |
| 3 2 −1 | 2.5059 | 35.81 | 2 | 422.2 | 16.2 | 50.9 | 9.2 |
| −1 2 4 | 2.5017 | 35.87 | 2 | 345.5 | 10.8 | 25.4 | 2.3 |
| 2 2 4 | 2.4987 | 35.91 | 2 | 220.1 | 4.4 | 54.6 | 10.5 |
| −2 3 2 | 2.4880 | 36.07 | 2 | 342.3 | 10.5 | 46.3 | 7.5 |
| 0 4 3 | 2.4844 | 36.13 | 2 | 357.0 | 11.4 | 62.9 | 13.8 |
| 3 2 3 | 2.4490 | 36.67 | 2 | 384.0 | 12.7 | 40.3 | 5.5 |
| −1 4 2 | 2.4477 | 36.69 | 2 | 385.5 | 12.8 | 64.4 | 14.0 |
| 3 −1 2 | 2.4405 | 36.80 | 2 | 283.3 | 6.9 | 58.1 | 11.4 |
| 3 −2 0 | 2.4290 | 36.98 | 2 | 466.3 | 18.4 | 89.0 | 26.4 |
| −3 2 1 | 2.4023 | 37.41 | 2 | 387.5 | 12.4 | 74.6 | 18.2 |
| 2 0 4 | 2.3841 | 37.70 | 2 | 455.2 | 16.8 | 43.0 | 5.9 |
| 3 −2 1 | 2.3376 | 38.48 | 2 | 254.7 | 5.0 | 80.7 | 20.2 |
| 2 3 −2 | 2.3057 | 39.03 | 2 | 543.2 | 22.2 | 117.1 | 41.5 |
| −2 3 3 | 2.2756 | 39.57 | 2 | 278.1 | 5.6 | 79.0 | 18.4 |
| 1 2 5 | 2.2349 | 40.32 | 2 | 491.6 | 16.9 | 55.6 | 8.8 |
| 1 1 5 | 2.2291 | 40.43 | 2 | 288.1 | 5.8 | 80.9 | 18.6 |
| 0 2 5 | 2.2258 | 40.50 | 2 | 419.4 | 12.2 | 79.1 | 17.7 |
| 4 1 0 | 2.2142 | 40.72 | 2 | 294.4 | 5.9 | 68.3 | 13.1 |
| 1 5 2 | 2.2057 | 40.88 | 2 | 343.2 | 8.0 | 78.0 | 17.0 |
| 0 5 2 | 2.1797 | 41.39 | 2 | 415.9 | 11.4 | 77.2 | 16.2 |
| 2 −1 4 | 2.1769 | 41.45 | 2 | 366.8 | 8.8 | 72.5 | 14.3 |
| −3 1 3 | 2.1706 | 41.57 | 2 | 352.6 | 8.1 | 72.5 | 14.2 |
| 0 2 −4 | 2.1552 | 41.88 | 2 | 406.1 | 10.6 | 91.6 | 22.4 |
| 0 0 5 | 2.1500 | 41.99 | 2 | 275.9 | 4.9 | 64.2 | 10.9 |
| 4 2 0 | 2.1334 | 42.33 | 2 | 305.9 | 5.9 | 70.2 | 12.9 |
| 0 3 5 | 2.1233 | 42.54 | 2 | 545.0 | 18.4 | 112.7 | 32.9 |
| 4 0 −1 | 2.1221 | 42.57 | 2 | 306.3 | 5.8 | 73.9 | 14.2 |
| 4 1 −1 | 2.1094 | 42.84 | 2 | 347.9 | 7.4 | 105.7 | 28.7 |
| 1 4 −2 | 2.1072 | 42.88 | 2 | 195.8 | 2.3 | 69.0 | 12.2 |
| 2 5 2 | 2.1016 | 43.00 | 2 | 470.8 | 13.4 | 109.8 | 30.7 |
| 4 0 2 | 2.0995 | 43.05 | 2 | 252.8 | 3.9 | 78.7 | 15.7 |
| 3 3 4 | 2.0928 | 43.19 | 2 | 205.9 | 2.5 | 62.9 | 10.0 |
| 4 −1 1 | 2.0693 | 43.71 | 2 | 373.8 | 8.2 | 83.5 | 17.3 |
| 4 2 3 | 2.0162 | 44.92 | 2 | 555.4 | 16.9 | 74.0 | 12.9 |
| 1 4 5 | 1.9900 | 45.55 | 2 | 359.2 | 6.9 | 96.3 | 21.4 |
| 4 −1 2 | 1.9706 | 46.02 | 2 | 335.8 | 5.9 | 92.0 | 19.1 |
| 3 2 −3 | 1.9636 | 46.19 | 2 | 262.4 | 3.5 | 72.2 | 11.7 |
| 0 4 5 | 1.9616 | 46.24 | 2 | 398.2 | 8.2 | 110.5 | 27.4 |
| −1 5 3 | 1.9579 | 46.34 | 2 | 213.1 | 2.3 | 68.9 | 10.6 |
| 4 1 −2 | 1.9506 | 46.52 | 2 | 253.1 | 3.2 | 71.2 | 11.3 |
| 3 5 2 | 1.9137 | 47.47 | 2 | 379.5 | 7.0 | 97.7 | 20.5 |
| 3 2 5 | 1.9093 | 47.59 | 2 | 430.6 | 8.9 | 98.0 | 20.5 |
| 4 −2 1 | 1.8992 | 47.86 | 2 | 361.8 | 6.2 | 80.4 | 13.7 |
| 1 4 −3 | 1.8553 | 49.06 | 2 | 427.7 | 8.2 | 97.8 | 19.4 |
| −2 5 1 | 1.8455 | 49.34 | 2 | 483.5 | 10.4 | 88.9 | 15.9 |
| 1 −3 4 | 1.8401 | 49.50 | 2 | 372.5 | 6.1 | 74.0 | 11.0 |
| 4 3 4 | 1.8168 | 50.17 | 2 | 300.6 | 3.9 | 73.9 | 10.7 |
| 1 6 3 | 1.8158 | 50.20 | 2 | 342.3 | 5.0 | 85.2 | 14.2 |
| −2 3 5 | 1.8014 | 50.63 | 2 | 418.7 | 7.3 | 91.4 | 16.1 |
| 2 6 2 | 1.7954 | 50.81 | 2 | 274.4 | 3.1 | 83.1 | 13.2 |
| 5 1 1 | 1.7904 | 50.96 | 2 | 393.4 | 6.4 | 79.3 | 12.0 |
| 4 0 4 | 1.7772 | 51.37 | 2 | 351.9 | 5.0 | 96.0 | 17.3 |
| −2 5 3 | 1.7701 | 51.59 | 2 | 388.0 | 6.0 | 94.6 | 16.7 |
| 1 6 0 | 1.7622 | 51.84 | 2 | 223.3 | 2.0 | 77.5 | 11.1 |
| 1 4 6 | 1.7524 | 52.15 | 2 | 311.7 | 3.8 | 95.7 | 16.8 |
| 3 −1 5 | 1.6928 | 54.14 | 2 | 402.7 | 5.8 | 80.0 | 11.0 |
| 4 2 5 | 1.6901 | 54.23 | 2 | 253.2 | 2.3 | 86.8 | 13.0 |
| 3 0 −5 | 1.6694 | 54.96 | 2 | 287.9 | 2.9 | 83.6 | 11.8 |
| −4 3 3 | 1.6316 | 56.34 | 2 | 355.9 | 4.2 | 90.5 | 13.3 |
| 1 −4 4 | 1.6181 | 56.86 | 2 | 329.5 | 3.5 | 84.6 | 11.4 |
| 2 −5 2 | 1.6115 | 57.11 | 2 | 393.4 | 4.9 | 106.5 | 18.0 |
| 3 0 6 | 1.5894 | 57.98 | 2 | 467.2 | 6.7 | 103.5 | 16.6 |
| −2 5 5 | 1.5544 | 59.42 | 2 | 316.8 | 2.9 | 82.1 | 10.1 |
| 3 2 −5 | 1.5273 | 60.57 | 2 | 242.5 | 1.6 | 84.9 | 10.4 |
| 4 3 6 | 1.5224 | 60.79 | 2 | 297.3 | 2.4 | 95.4 | 13.1 |
| 0 7 0 | 1.5005 | 61.77 | 2 | 382.7 | 3.9 | 100.7 | 14.3 |
| 1 0 −7 | 1.4920 | 62.17 | 2 | 382.1 | 3.8 | 101.4 | 14.3 |
| 3 7 3 | 1.4815 | 62.66 | 2 | 435.7 | 4.9 | 90.4 | 11.3 |
| 1 −5 4 | 1.4334 | 65.01 | 2 | 473.0 | 5.3 | 96.7 | 12.2 |
| −3 5 5 | 1.4121 | 66.12 | 2 | 440.0 | 4.5 | 112.8 | 16.3 |
| 4 3 7 | 1.3845 | 67.61 | 2 | 320.5 | 2.3 | 101.6 | 12.8 |
| 4 2 −5 | 1.3840 | 67.64 | 2 | 454.6 | 4.5 | 90.5 | 10.1 |
| 5 4 6 | 1.3520 | 69.47 | 2 | 395.8 | 3.3 | 94.3 | 10.6 |

### Limits

As a test, six supercells were drawn from the harmonic phonons' own distribution of displacements, with zero-point motion. This is the rms force that the harmonic constants miss in them, as a share of the whole, at the first of 100, 300 and 600 K where it passes 40%. The test's supercell is smaller than the phonons', and has harmonic constants of its own. A large share need not shift an element's mean frequency much.

| T (K) | All atoms of S17 | O | Na | K | Ag | Hg | Tl |
| --- | --- | --- | --- | --- | --- | --- | --- |
| 300 | 32% | 30% | 32% | 33% | 41% | 29% | 31% |
| 600 | 46% | 44% | 42% | 49% | 52% | 44% | 45% |

Texture, absorption, anomalous scattering and diffuse scattering are left out. Neutrons are strongly absorbed by natural Hg, and that absorption is left out. In S17 46% of the rms force at 600 K isn't harmonic, so its values at that temperature and above are rough. For Ag in S17 41% of the rms force isn't harmonic at 300 K, so that element's motion is rough from there. No separate long-range electric term is added to the phonons, so the splitting of longitudinal from transverse optical modes is missing at Γ and rough near it.

## Local structure and the atoms' vibrations of polymorph S17

The phonons here are calculated in the learned interatomic potential that was used for the structure search.

Total scattering and X-ray absorption fine structure see distances between atoms, blurred by vibration. Neighbours tend to move together, so the blur is less than their separate motions would give. For two atoms joined by the unit vector d, the mean square relative displacement is σ² = d·U₁·d + d·U₂·d − 2⟨(d·u₁)(d·u₂)⟩, where U is an atom's own mean square displacement and the last term is summed over all the phonons with their phases.

### Polymorph S17

The phonons are the learned potential's, from a supercell of 2484 atoms and a mesh of 8×6×6 wave vectors. Distances are those of its static structure, with no thermal expansion.

#### Near contacts

Each row is a set of contacts that symmetry makes equal, in the first shell of its two elements. Two elements are listed if their shortest distance is within 1.25 times the larger of their nearest-neighbour distances. A shell ends at the widest gap in their distances that begins within 1.35 times the shortest. σ² is in Å². The last column is the share of the two atoms' separate motion at 300 K that their moving together removes.

| Pair | Length (Å) | In the primitive cell | σ² at 20 K | σ² at 100 K | σ² at 200 K | σ² at 300 K | σ² at 450 K | σ² at 600 K | Correlation |
| --- | --- | --- | --- | --- | --- | --- | --- | --- | --- |
| Na–O | 2.183 | 1 | 0.0049 | 0.0051 | 0.0061 | 0.0077 | 0.0105 | 0.0134 | 80% |
| Na–O | 2.213 | 1 | 0.0051 | 0.0053 | 0.0064 | 0.0080 | 0.0109 | 0.0140 | 73% |
| Na–O | 2.250 | 1 | 0.0048 | 0.0053 | 0.0069 | 0.0090 | 0.0124 | 0.0160 | 61% |
| Na–O | 2.250 | 1 | 0.0052 | 0.0055 | 0.0068 | 0.0086 | 0.0118 | 0.0152 | 65% |
| Na–O | 2.253 | 1 | 0.0054 | 0.0056 | 0.0068 | 0.0086 | 0.0118 | 0.0152 | 65% |
| Na–O | 2.259 | 1 | 0.0056 | 0.0059 | 0.0072 | 0.0093 | 0.0128 | 0.0165 | 70% |
| Na–O | 2.264 | 1 | 0.0059 | 0.0063 | 0.0080 | 0.0104 | 0.0145 | 0.0187 | 74% |
| Na–O | 2.268 | 1 | 0.0057 | 0.0061 | 0.0076 | 0.0098 | 0.0137 | 0.0177 | 71% |
| Na–O | 2.270 | 1 | 0.0058 | 0.0061 | 0.0076 | 0.0098 | 0.0136 | 0.0176 | 72% |
| Na–O | 2.273 | 1 | 0.0058 | 0.0062 | 0.0078 | 0.0101 | 0.0141 | 0.0182 | 69% |
| Na–O | 2.294 | 1 | 0.0059 | 0.0062 | 0.0078 | 0.0100 | 0.0139 | 0.0181 | 62% |
| Na–O | 2.300 | 1 | 0.0058 | 0.0062 | 0.0078 | 0.0101 | 0.0140 | 0.0181 | 63% |
| Na–O | 2.317 | 1 | 0.0065 | 0.0071 | 0.0095 | 0.0127 | 0.0179 | 0.0233 | 67% |
| Na–O | 2.320 | 1 | 0.0062 | 0.0067 | 0.0086 | 0.0113 | 0.0159 | 0.0206 | 61% |
| Na–O | 2.322 | 1 | 0.0065 | 0.0069 | 0.0090 | 0.0119 | 0.0167 | 0.0218 | 63% |
| Na–O | 2.322 | 1 | 0.0062 | 0.0071 | 0.0098 | 0.0131 | 0.0186 | 0.0243 | 56% |
| Na–O | 2.329 | 1 | 0.0061 | 0.0069 | 0.0093 | 0.0124 | 0.0174 | 0.0227 | 58% |
| Na–O | 2.333 | 1 | 0.0065 | 0.0070 | 0.0092 | 0.0122 | 0.0172 | 0.0223 | 61% |
| Na–O | 2.342 | 1 | 0.0065 | 0.0070 | 0.0092 | 0.0122 | 0.0172 | 0.0224 | 59% |
| Na–O | 2.345 | 1 | 0.0068 | 0.0073 | 0.0098 | 0.0130 | 0.0184 | 0.0239 | 61% |
| Na–O | 2.352 | 1 | 0.0062 | 0.0069 | 0.0093 | 0.0123 | 0.0174 | 0.0226 | 56% |
| Na–O | 2.360 | 1 | 0.0075 | 0.0083 | 0.0115 | 0.0156 | 0.0222 | 0.0290 | 65% |
| Na–O | 2.396 | 1 | 0.0077 | 0.0097 | 0.0146 | 0.0204 | 0.0294 | 0.0387 | 45% |
| Na–O | 2.397 | 1 | 0.0078 | 0.0091 | 0.0130 | 0.0179 | 0.0257 | 0.0338 | 51% |
| Na–O | 2.436 | 1 | 0.0083 | 0.0096 | 0.0140 | 0.0194 | 0.0279 | 0.0366 | 47% |
| Na–O | 2.489 | 1 | 0.0079 | 0.0098 | 0.0146 | 0.0202 | 0.0292 | 0.0384 | 37% |
| K–O | 2.552 | 1 | 0.0052 | 0.0057 | 0.0076 | 0.0100 | 0.0141 | 0.0184 | 62% |
| K–O | 2.556 | 1 | 0.0053 | 0.0058 | 0.0077 | 0.0102 | 0.0144 | 0.0187 | 68% |
| K–O | 2.603 | 1 | 0.0051 | 0.0061 | 0.0087 | 0.0118 | 0.0167 | 0.0218 | 54% |
| K–O | 2.606 | 1 | 0.0058 | 0.0073 | 0.0109 | 0.0151 | 0.0218 | 0.0286 | 72% |
| K–O | 2.607 | 1 | 0.0051 | 0.0059 | 0.0081 | 0.0109 | 0.0154 | 0.0201 | 54% |
| K–O | 2.651 | 1 | 0.0058 | 0.0066 | 0.0093 | 0.0126 | 0.0179 | 0.0234 | 56% |
| K–O | 2.653 | 1 | 0.0062 | 0.0073 | 0.0105 | 0.0143 | 0.0206 | 0.0270 | 52% |
| K–O | 2.654 | 1 | 0.0071 | 0.0084 | 0.0125 | 0.0173 | 0.0250 | 0.0329 | 63% |
| K–O | 2.666 | 1 | 0.0059 | 0.0077 | 0.0119 | 0.0166 | 0.0240 | 0.0316 | 49% |
| K–O | 2.677 | 1 | 0.0061 | 0.0071 | 0.0101 | 0.0138 | 0.0197 | 0.0258 | 52% |
| K–O | 2.687 | 1 | 0.0068 | 0.0079 | 0.0114 | 0.0157 | 0.0227 | 0.0298 | 53% |
| K–O | 2.712 | 1 | 0.0072 | 0.0091 | 0.0140 | 0.0196 | 0.0285 | 0.0375 | 50% |
| K–O | 2.721 | 1 | 0.0069 | 0.0092 | 0.0144 | 0.0202 | 0.0294 | 0.0387 | 49% |
| K–O | 2.731 | 1 | 0.0075 | 0.0096 | 0.0149 | 0.0210 | 0.0306 | 0.0403 | 51% |
| K–O | 2.734 | 1 | 0.0069 | 0.0094 | 0.0149 | 0.0210 | 0.0306 | 0.0403 | 40% |
| K–O | 2.740 | 1 | 0.0077 | 0.0093 | 0.0140 | 0.0196 | 0.0284 | 0.0374 | 48% |
| K–O | 2.768 | 1 | 0.0076 | 0.0096 | 0.0148 | 0.0208 | 0.0302 | 0.0399 | 41% |
| K–O | 2.788 | 1 | 0.0068 | 0.0095 | 0.0150 | 0.0212 | 0.0308 | 0.0406 | 39% |
| K–O | 2.795 | 1 | 0.0079 | 0.0100 | 0.0154 | 0.0216 | 0.0315 | 0.0416 | 46% |
| K–O | 2.814 | 1 | 0.0078 | 0.0107 | 0.0170 | 0.0242 | 0.0353 | 0.0466 | 46% |
| K–O | 2.823 | 1 | 0.0069 | 0.0107 | 0.0178 | 0.0255 | 0.0374 | 0.0494 | 24% |
| K–O | 2.848 | 1 | 0.0078 | 0.0116 | 0.0191 | 0.0273 | 0.0400 | 0.0529 | 29% |
| K–O | 2.855 | 1 | 0.0088 | 0.0129 | 0.0214 | 0.0307 | 0.0451 | 0.0597 | 31% |
| K–O | 2.876 | 1 | 0.0090 | 0.0124 | 0.0203 | 0.0290 | 0.0425 | 0.0562 | 37% |
| K–O | 2.886 | 1 | 0.0067 | 0.0105 | 0.0173 | 0.0247 | 0.0361 | 0.0477 | 22% |
| K–O | 2.889 | 1 | 0.0078 | 0.0112 | 0.0182 | 0.0259 | 0.0379 | 0.0501 | 26% |
| K–O | 2.925 | 1 | 0.0096 | 0.0142 | 0.0238 | 0.0342 | 0.0504 | 0.0667 | 29% |
| K–O | 2.959 | 1 | 0.0087 | 0.0123 | 0.0202 | 0.0289 | 0.0424 | 0.0561 | 21% |
| K–O | 3.050 | 1 | 0.0113 | 0.0186 | 0.0325 | 0.0474 | 0.0701 | 0.0930 | 3% |
| K–O | 3.185 | 1 | 0.0103 | 0.0173 | 0.0301 | 0.0438 | 0.0647 | 0.0858 | 7% |
| Ag–O | 2.152 | 1 | 0.0031 | 0.0033 | 0.0038 | 0.0048 | 0.0064 | 0.0082 | 80% |
| Ag–O | 2.177 | 1 | 0.0035 | 0.0036 | 0.0044 | 0.0055 | 0.0075 | 0.0097 | 83% |
| Ag–O | 2.199 | 1 | 0.0038 | 0.0041 | 0.0052 | 0.0067 | 0.0092 | 0.0120 | 81% |
| Ag–O | 2.270 | 1 | 0.0042 | 0.0046 | 0.0061 | 0.0081 | 0.0113 | 0.0148 | 77% |
| Ag–O | 2.318 | 1 | 0.0045 | 0.0051 | 0.0069 | 0.0092 | 0.0131 | 0.0171 | 67% |
| Ag–O | 2.390 | 1 | 0.0051 | 0.0075 | 0.0120 | 0.0170 | 0.0248 | 0.0327 | 51% |
| Ag–O | 2.422 | 1 | 0.0052 | 0.0075 | 0.0119 | 0.0168 | 0.0245 | 0.0322 | 41% |
| Hg–O | 1.968 | 1 | 0.0019 | 0.0019 | 0.0019 | 0.0021 | 0.0026 | 0.0031 | 92% |
| Hg–O | 1.969 | 1 | 0.0019 | 0.0019 | 0.0020 | 0.0022 | 0.0027 | 0.0032 | 92% |
| Hg–O | 1.980 | 1 | 0.0019 | 0.0020 | 0.0020 | 0.0023 | 0.0028 | 0.0034 | 90% |
| Hg–O | 1.988 | 1 | 0.0020 | 0.0020 | 0.0021 | 0.0023 | 0.0028 | 0.0034 | 91% |
| Hg–O | 1.997 | 1 | 0.0020 | 0.0020 | 0.0021 | 0.0024 | 0.0029 | 0.0036 | 89% |
| Hg–O | 2.022 | 1 | 0.0022 | 0.0022 | 0.0024 | 0.0027 | 0.0035 | 0.0043 | 89% |
| Hg–O | 2.036 | 1 | 0.0023 | 0.0023 | 0.0025 | 0.0029 | 0.0036 | 0.0045 | 91% |
| Hg–O | 2.054 | 1 | 0.0023 | 0.0024 | 0.0026 | 0.0031 | 0.0039 | 0.0049 | 88% |
| Hg–O | 2.143 | 1 | 0.0029 | 0.0031 | 0.0037 | 0.0047 | 0.0063 | 0.0081 | 86% |
| Tl–O | 2.156 | 1 | 0.0026 | 0.0027 | 0.0031 | 0.0038 | 0.0050 | 0.0063 | 80% |
| Tl–O | 2.162 | 1 | 0.0027 | 0.0028 | 0.0032 | 0.0039 | 0.0051 | 0.0065 | 85% |
| Tl–O | 2.206 | 1 | 0.0031 | 0.0033 | 0.0039 | 0.0048 | 0.0066 | 0.0084 | 79% |
| Tl–O | 2.219 | 1 | 0.0031 | 0.0032 | 0.0038 | 0.0047 | 0.0064 | 0.0082 | 89% |
| Tl–O | 2.228 | 1 | 0.0030 | 0.0033 | 0.0040 | 0.0051 | 0.0069 | 0.0088 | 78% |
| Tl–O | 2.233 | 1 | 0.0031 | 0.0034 | 0.0042 | 0.0054 | 0.0074 | 0.0095 | 77% |
| Tl–O | 2.247 | 1 | 0.0033 | 0.0036 | 0.0044 | 0.0057 | 0.0078 | 0.0100 | 80% |
| Tl–O | 2.254 | 1 | 0.0034 | 0.0036 | 0.0045 | 0.0058 | 0.0080 | 0.0103 | 77% |
| Tl–O | 2.273 | 1 | 0.0036 | 0.0039 | 0.0049 | 0.0064 | 0.0089 | 0.0115 | 76% |
| Tl–O | 2.288 | 1 | 0.0036 | 0.0039 | 0.0049 | 0.0063 | 0.0088 | 0.0114 | 81% |
| Tl–O | 2.292 | 1 | 0.0035 | 0.0042 | 0.0057 | 0.0076 | 0.0107 | 0.0139 | 68% |
| Tl–O | 2.297 | 1 | 0.0035 | 0.0041 | 0.0054 | 0.0072 | 0.0101 | 0.0131 | 71% |
| Tl–O | 2.304 | 1 | 0.0036 | 0.0040 | 0.0052 | 0.0068 | 0.0095 | 0.0123 | 78% |
| Tl–O | 2.349 | 1 | 0.0038 | 0.0044 | 0.0059 | 0.0079 | 0.0112 | 0.0145 | 68% |
| Tl–O | 2.355 | 1 | 0.0040 | 0.0052 | 0.0077 | 0.0105 | 0.0151 | 0.0198 | 60% |
| Tl–O | 2.371 | 1 | 0.0039 | 0.0046 | 0.0065 | 0.0088 | 0.0125 | 0.0163 | 78% |
| Tl–O | 2.374 | 1 | 0.0040 | 0.0048 | 0.0068 | 0.0092 | 0.0130 | 0.0170 | 60% |
| Tl–O | 2.400 | 1 | 0.0042 | 0.0049 | 0.0069 | 0.0093 | 0.0133 | 0.0174 | 69% |
| Tl–O | 2.538 | 1 | 0.0055 | 0.0079 | 0.0125 | 0.0176 | 0.0257 | 0.0340 | 40% |
| Tl–O | 2.545 | 1 | 0.0062 | 0.0082 | 0.0129 | 0.0183 | 0.0268 | 0.0353 | 56% |
| K–Na | 3.055 | 1 | 0.0061 | 0.0077 | 0.0118 | 0.0166 | 0.0241 | 0.0318 | 48% |
| K–Na | 3.164 | 1 | 0.0066 | 0.0087 | 0.0138 | 0.0196 | 0.0286 | 0.0377 | 50% |
| K–Na | 3.230 | 1 | 0.0071 | 0.0099 | 0.0161 | 0.0230 | 0.0337 | 0.0446 | 44% |
| K–Na | 3.269 | 1 | 0.0069 | 0.0092 | 0.0147 | 0.0210 | 0.0307 | 0.0406 | 38% |
| K–Na | 3.272 | 1 | 0.0069 | 0.0092 | 0.0148 | 0.0210 | 0.0308 | 0.0407 | 45% |
| K–Na | 3.334 | 1 | 0.0067 | 0.0087 | 0.0138 | 0.0196 | 0.0286 | 0.0377 | 41% |
| K–Na | 3.394 | 1 | 0.0074 | 0.0107 | 0.0178 | 0.0255 | 0.0375 | 0.0497 | 52% |
| K–Na | 3.441 | 1 | 0.0066 | 0.0091 | 0.0146 | 0.0208 | 0.0305 | 0.0403 | 36% |
| K–Na | 3.461 | 1 | 0.0062 | 0.0079 | 0.0123 | 0.0174 | 0.0253 | 0.0334 | 47% |
| K–Na | 3.633 | 1 | 0.0074 | 0.0112 | 0.0187 | 0.0270 | 0.0397 | 0.0526 | 32% |
| K–Na | 3.804 | 1 | 0.0085 | 0.0140 | 0.0243 | 0.0354 | 0.0523 | 0.0693 | 31% |
| K–Na | 3.837 | 1 | 0.0072 | 0.0105 | 0.0174 | 0.0250 | 0.0367 | 0.0486 | 21% |
| K–Na | 3.901 | 1 | 0.0088 | 0.0142 | 0.0247 | 0.0359 | 0.0530 | 0.0704 | 20% |
| K–Na | 3.912 | 1 | 0.0081 | 0.0129 | 0.0221 | 0.0321 | 0.0473 | 0.0627 | 19% |
| K–Na | 3.971 | 1 | 0.0090 | 0.0155 | 0.0272 | 0.0397 | 0.0588 | 0.0780 | 21% |

Where a shell is narrow, a measurement sees its thermal σ² and the static variance of its lengths added together. By kind, and split at any gap of over 0.2 Å, these are:

| Pair | Contacts in the primitive cell | Mean length (Å) | Static variance (Å²) | Thermal σ² at 20 K (Å²) | At 300 K | Range of lengths (Å) | Range of σ² at 300 K |
| --- | --- | --- | --- | --- | --- | --- | --- |
| Na–O | 26 | 2.313 | 0.0045 | 0.0063 | 0.0122 | 2.183 to 2.489 | 0.0077 to 0.0204 |
| K–O | 30 | 2.767 | 0.0207 | 0.0072 | 0.0218 | 2.552 to 3.185 | 0.0100 to 0.0474 |
| Ag–O | 7 | 2.275 | 0.0096 | 0.0042 | 0.0097 | 2.152 to 2.422 | 0.0048 to 0.0170 |
| Hg–O | 9 | 2.017 | 0.0028 | 0.0021 | 0.0027 | 1.968 to 2.143 | 0.0021 to 0.0047 |
| Tl–O | 20 | 2.305 | 0.0106 | 0.0037 | 0.0078 | 2.156 to 2.545 | 0.0038 to 0.0183 |
| K–Na | 15 | 3.512 | 0.0871 | 0.0073 | 0.0253 | 3.055 to 3.971 | 0.0166 to 0.0397 |

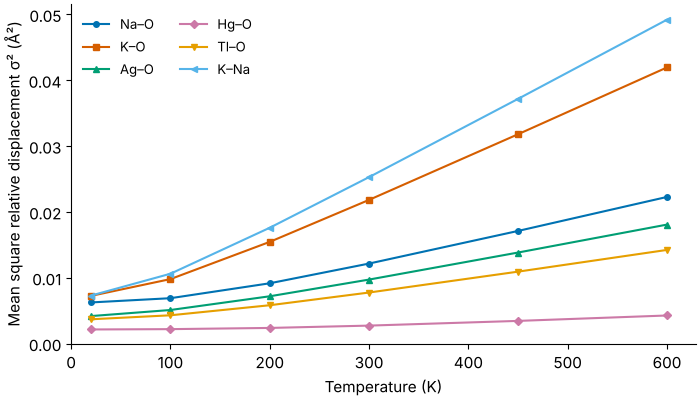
The mean σ² of each kind of near contact in S17. A stiff bond has a small value that rises slowly.

#### Pair distribution

Every pair within 13.5 Å adds a Gaussian of variance σ² at its distance. With ρᵢⱼ(r) the pairs of two elements per Å and per atom, each counted from both of its atoms, ρ the atoms per Å³ and w an element's weight, G(r) = Σ wᵢ·wⱼ·ρᵢⱼ(r)/(⟨w⟩²·r) − 4πr·ρ. Here ρ = 1/19.142. For X-rays w is taken as the atomic number, and for neutrons it is the natural element's scattering length in pymatgen's table. At 300 K, in 1/Å²:

| r (Å) | X-rays | neutrons |
| --- | --- | --- |
| 1.20 | −0.79 | −0.79 |
| 1.30 | −0.85 | −0.85 |
| 1.40 | −0.92 | −0.92 |
| 1.50 | −0.98 | −0.98 |
| 1.60 | −1.05 | −1.05 |
| 1.70 | −1.12 | −1.12 |
| 1.80 | −1.18 | −1.18 |
| 1.90 | −1.13 | −0.87 |
| 2.00 | −0.76 | 0.45 |
| 2.10 | −0.96 | −0.17 |
| 2.20 | −0.67 | 0.68 |
| 2.30 | −0.71 | 0.78 |
| 2.40 | −1.05 | −0.02 |
| 2.50 | −1.29 | −0.69 |
| 2.60 | −0.85 | −0.69 |
| 2.70 | 0.55 | −0.16 |
| 2.80 | 1.29 | 0.11 |
| 2.90 | 1.18 | 0.20 |
| 3.00 | 1.01 | 0.29 |
| 3.10 | 0.93 | 0.31 |
| 3.20 | 1.21 | 0.53 |
| 3.30 | 1.34 | 0.74 |
| 3.40 | 1.25 | 0.71 |
| 3.50 | 0.76 | 0.39 |
| 3.60 | 0.40 | 0.11 |
| 3.70 | 0.11 | −0.07 |
| 3.80 | −0.21 | −0.14 |
| 3.90 | −0.38 | 0.00 |
| 4.00 | −0.48 | 0.14 |
| 4.10 | −0.56 | 0.01 |
| 4.20 | −0.55 | −0.17 |
| 4.30 | −0.38 | −0.30 |
| 4.40 | −0.05 | −0.31 |
| 4.50 | 0.08 | −0.32 |
| 4.60 | −0.22 | −0.42 |
| 4.70 | −0.50 | −0.40 |
| 4.80 | −0.57 | −0.25 |
| 4.90 | −0.60 | −0.12 |
| 5.00 | −0.79 | −0.11 |
| 5.10 | −1.05 | −0.21 |
| 5.20 | −1.06 | −0.29 |
| 5.30 | −0.77 | −0.27 |
| 5.40 | −0.42 | −0.21 |
| 5.50 | −0.09 | −0.11 |
| 5.60 | 0.32 | 0.04 |
| 5.70 | 0.77 | 0.22 |
| 5.80 | 1.05 | 0.33 |
| 5.90 | 1.00 | 0.33 |
| 6.00 | 0.87 | 0.32 |
| 6.10 | 0.96 | 0.42 |
| 6.20 | 1.16 | 0.55 |
| 6.30 | 1.14 | 0.55 |
| 6.40 | 0.88 | 0.44 |
| 6.50 | 0.56 | 0.35 |
| 6.60 | 0.30 | 0.32 |
| 6.70 | 0.02 | 0.26 |
| 6.80 | −0.37 | 0.08 |
| 6.90 | −0.72 | −0.15 |
| 7.00 | −0.84 | −0.27 |
| 7.10 | −0.79 | −0.29 |
| 7.20 | −0.74 | −0.29 |
| 7.30 | −0.69 | −0.27 |
| 7.40 | −0.58 | −0.21 |
| 7.50 | −0.39 | −0.13 |
| 7.60 | −0.25 | −0.14 |
| 7.70 | −0.22 | −0.23 |
| 7.80 | −0.28 | −0.28 |
| 7.90 | −0.40 | −0.28 |
| 8.00 | −0.49 | −0.30 |

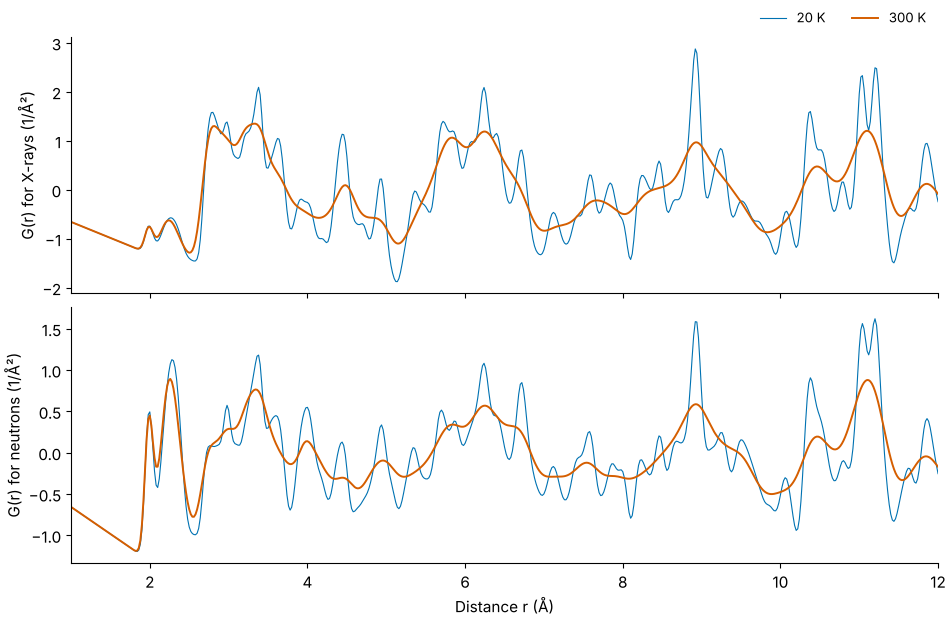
The reduced pair distribution function of S17 at 20 and 300 K, weighted for X-rays and for neutrons. The peaks' widths come from harmonic vibration alone, with no instrument's blur.

#### Kinetic energies and isotopes

An atom's kinetic energy K is half of its share of every mode's energy, and its mean force constant is its mass times its mean square angular frequency. K exceeds the classical 3kT/2 by an amount that, when hot, goes as the force constant over the mass, so among one element's sites the stiffest draws the heavy isotopes most. Modes too soft to count elsewhere are given their classical energy here. For a nominal isotope one unit heavier than the element's mean mass m, whether or not it has one, ln β = (K/kT − 3/2)/(m + 1), to first order in the mass. For the first site below at 300 K that is (47.952/25.852 − 1.5)/(16.00 + 1) = 20.87×10⁻³. Between two phases at equilibrium the difference of their 1000 ln β is the vibrational part of the fractionation, per thousand. In the heaviest elements the nucleus's size matters more.

| Element | Atoms | Nearest neighbour (Å) | K at 20 K (meV) | K at 300 K | K at 600 K | Force constant (N/m) | 1000 ln β at 300 K | At 600 K |
| --- | --- | --- | --- | --- | --- | --- | --- | --- |
| O | 1 | 1.988 | 29.705 | 47.952 | 82.470 | 128 | 20.87 | 5.59 |
| O | 1 | 2.022 | 32.945 | 48.805 | 82.861 | 137 | 22.82 | 6.04 |
| O | 1 | 2.152 | 29.994 | 46.796 | 81.719 | 107 | 18.25 | 4.74 |
| O | 1 | 2.259 | 27.004 | 45.280 | 80.909 | 86 | 14.80 | 3.82 |
| O | 1 | 2.177 | 29.813 | 46.707 | 81.673 | 106 | 18.04 | 4.68 |
| O | 1 | 2.233 | 25.824 | 45.008 | 80.780 | 83 | 14.18 | 3.67 |
| O | 1 | 2.054 | 31.466 | 47.787 | 82.282 | 122 | 20.50 | 5.38 |
| O | 1 | 1.997 | 34.247 | 50.088 | 83.621 | 158 | 25.74 | 6.90 |
| O | 1 | 2.254 | 29.182 | 46.202 | 81.393 | 98 | 16.89 | 4.37 |
| O | 1 | 2.036 | 30.428 | 47.557 | 82.179 | 119 | 19.98 | 5.26 |
| O | 1 | 1.969 | 31.646 | 49.260 | 83.219 | 148 | 23.85 | 6.44 |
| O | 1 | 1.980 | 33.705 | 49.626 | 83.359 | 151 | 24.68 | 6.60 |
| O | 1 | 2.247 | 29.022 | 46.245 | 81.422 | 99 | 16.99 | 4.40 |
| O | 1 | 2.143 | 27.816 | 46.129 | 81.379 | 98 | 16.73 | 4.35 |
| O | 1 | 2.162 | 32.413 | 48.165 | 82.465 | 127 | 21.36 | 5.59 |
| O | 1 | 2.206 | 30.261 | 46.826 | 81.729 | 107 | 18.31 | 4.75 |
| O | 1 | 1.968 | 33.045 | 49.547 | 83.351 | 151 | 24.51 | 6.59 |
| O | 1 | 2.156 | 30.594 | 47.259 | 81.986 | 114 | 19.30 | 5.04 |
| Na | 1 | 2.273 | 18.757 | 42.037 | 79.213 | 61 | 5.25 | 1.34 |
| Na | 1 | 2.300 | 19.842 | 42.427 | 79.416 | 68 | 5.88 | 1.50 |
| Na | 1 | 2.250 | 21.320 | 42.988 | 79.710 | 79 | 6.79 | 1.74 |
| Na | 1 | 2.183 | 18.466 | 42.198 | 79.307 | 64 | 5.51 | 1.41 |
| Na | 1 | 2.322 | 17.465 | 41.585 | 78.981 | 52 | 4.53 | 1.15 |
| Na | 1 | 2.213 | 19.113 | 42.283 | 79.346 | 66 | 5.65 | 1.44 |
| Na | 1 | 2.250 | 22.774 | 43.567 | 80.009 | 90 | 7.72 | 1.98 |
| K | 1 | 2.653 | 11.806 | 40.075 | 78.209 | 41 | 1.25 | 0.32 |
| K | 1 | 2.552 | 12.600 | 40.283 | 78.316 | 47 | 1.45 | 0.37 |
| K | 1 | 2.721 | 11.962 | 40.090 | 78.217 | 41 | 1.27 | 0.32 |
| K | 1 | 2.677 | 12.805 | 40.330 | 78.339 | 49 | 1.50 | 0.38 |
| K | 1 | 2.606 | 12.060 | 40.179 | 78.263 | 44 | 1.35 | 0.34 |
| K | 1 | 2.603 | 12.327 | 40.264 | 78.306 | 47 | 1.43 | 0.36 |
| K | 1 | 2.556 | 12.992 | 40.390 | 78.370 | 51 | 1.56 | 0.39 |
| Ag | 1 | 2.390 | 8.345 | 39.483 | 77.911 | 61 | 0.25 | 0.06 |
| Ag | 1 | 2.199 | 8.740 | 39.630 | 77.988 | 74 | 0.30 | 0.08 |
| Ag | 1 | 2.270 | 9.115 | 39.688 | 78.015 | 79 | 0.32 | 0.08 |
| Ag | 1 | 2.152 | 10.428 | 40.016 | 78.186 | 108 | 0.44 | 0.11 |
| Ag | 1 | 2.693 | 9.651 | 39.738 | 78.039 | 83 | 0.34 | 0.09 |
| Ag | 1 | 2.177 | 9.175 | 39.759 | 78.054 | 86 | 0.35 | 0.09 |
| Ag | 1 | 2.318 | 9.141 | 39.642 | 77.992 | 75 | 0.31 | 0.08 |
| Hg | 1 | 1.968 | 8.924 | 40.286 | 78.363 | 263 | 0.29 | 0.08 |
| Hg | 1 | 1.980 | 8.824 | 40.215 | 78.322 | 249 | 0.28 | 0.07 |
| Hg | 1 | 2.143 | 8.196 | 39.596 | 77.972 | 133 | 0.16 | 0.04 |
| Hg | 1 | 2.876 | 4.478 | 38.945 | 77.640 | 27 | 0.03 | 0.01 |
| Hg | 1 | 1.969 | 8.506 | 40.111 | 78.265 | 231 | 0.26 | 0.07 |
| Hg | 1 | 2.343 | 6.758 | 39.310 | 77.824 | 86 | 0.10 | 0.03 |
| Hg | 1 | 2.932 | 5.470 | 39.053 | 77.694 | 44 | 0.05 | 0.01 |
| Hg | 1 | 2.022 | 8.352 | 39.997 | 78.197 | 208 | 0.23 | 0.06 |
| Tl | 1 | 2.162 | 9.363 | 39.878 | 78.117 | 183 | 0.21 | 0.05 |
| Tl | 1 | 2.156 | 8.892 | 39.781 | 78.068 | 167 | 0.19 | 0.05 |
| Tl | 1 | 2.206 | 8.608 | 39.652 | 78.000 | 145 | 0.16 | 0.04 |
| Tl | 1 | 2.228 | 7.976 | 39.566 | 77.957 | 131 | 0.15 | 0.04 |
| Tl | 1 | 2.233 | 7.258 | 39.394 | 77.868 | 102 | 0.12 | 0.03 |
| Tl | 1 | 2.219 | 6.505 | 39.337 | 77.841 | 93 | 0.11 | 0.03 |
| Tl | 1 | 2.288 | 8.036 | 39.508 | 77.926 | 120 | 0.14 | 0.03 |

### Limits

As a test, six supercells were drawn from the harmonic phonons' own distribution of displacements, with zero-point motion. This is the rms force that the harmonic constants miss in them, as a share of the whole, at the first of 100, 300 and 600 K where it passes 40%. The test's supercell is smaller than the phonons', and has harmonic constants of its own. A large share need not shift an element's mean frequency much.

| T (K) | All atoms of S17 | O | Na | K | Ag | Hg | Tl |
| --- | --- | --- | --- | --- | --- | --- | --- |
| 300 | 32% | 30% | 32% | 33% | 41% | 29% | 31% |
| 600 | 46% | 44% | 42% | 49% | 52% | 44% | 45% |

The motion is harmonic, so the peaks are symmetric. These values have no error bar of their own. In S17 46% of the rms force at 600 K isn't harmonic, so its values at that temperature and above are rough. For Ag in S17 41% of the rms force isn't harmonic at 300 K, so that element's motion is rough from there. No separate long-range electric term is added to the phonons, so the splitting of longitudinal from transverse optical modes is missing at Γ and rough near it. Neutrons are strongly absorbed by natural Hg, and that absorption is left out.

## Optical properties of K7Na7Tl7Ag7Hg8O18 in polymorph S17

It is one ordered structure, in space group P1.

#### Set-up

The cell has 54 atoms, and these vectors in Å, which fix the axes x, y and z and all fractional coordinates: a₁ = (8.9140, 0.0344, -0.0213); a₂ = (1.7685, 10.9024, -0.0026); a₃ = (1.4402, 3.2202, 10.6477). The ground state is that of r²SCAN+rVV10 in VASP, at 600 eV on a 2×2×2 mesh, with 618 valence electrons.

```
       N       E                     dE             d eps       ncg     rms          rms(c)
DAV:   1    -0.111734465260E+04   -0.11173E+04   -0.11589E+01  7736   0.168E+01    0.453E+00
DAV:   2    -0.111714861049E+04    0.19604E+00   -0.13010E+00  9496   0.696E+00    0.218E+00
DAV:   3    -0.111714148861E+04    0.71219E-02   -0.19584E-01  9944   0.241E+00    0.126E+00
DAV:   4    -0.111713813980E+04    0.33488E-02   -0.33033E-02  9168   0.992E-01    0.446E-01
DAV:   5    -0.111713728083E+04    0.85896E-03   -0.52714E-03  9976   0.392E-01    0.192E-01
DAV:   6    -0.111713727112E+04    0.97145E-05   -0.10728E-03  9352   0.159E-01    0.145E-01
DAV:   7    -0.111713719099E+04    0.80127E-04   -0.19200E-04  7536   0.627E-02    0.574E-02
DAV:   8    -0.111713713301E+04    0.57984E-04   -0.45311E-05  4768   0.433E-02    0.107E-02
DAV:   9    -0.111713712719E+04    0.58135E-05   -0.15802E-05  3624   0.273E-02
   1 F= -.11171371E+04 E0= -.11171371E+04  d E =-.104647E-45
```

Its density was then held while many empty bands were found on other meshes. ε₂ is the sum of the squared dipoles of all the vertical transitions at each energy, broadened by Gaussians of 0.1 eV, since tetrahedra need too much memory in so large a cell. This treats electrons and holes as independent, so it has no excitons, no local fields and no transitions that need a phonon. These are the optical run's main settings.

```
ENCUT = 600
NBANDS = 598
ISMEAR = 0
SIGMA = 0.1
METAGGA = R2SCAN
LUSE_VDW = True
BPARAM = 11.95
CPARAM = 0.0093
ICHARG = 11
LOPTICS = True
OMEGAMAX = 120
NEDOS = 12001
CSHIFT = 1e-06
```

#### Convergence

On the 2×1×1 mesh VASP's real part begins with the static tensor:

```
  frequency dependent      REAL DIELECTRIC FUNCTION (independent particle, no local field effects) density-density
     E(ev)        X           Y           Z
    0.000000    8.438123    7.355926    7.560498
```

On the 3×2×2 mesh VASP's real part begins with the static tensor:

```
  frequency dependent      REAL DIELECTRIC FUNCTION (independent particle, no local field effects) density-density
     E(ev)        X           Y           Z
    0.000000    8.493107    8.550984    8.401301
```

| Mesh | Distinct points | Bands | Complete to (eV) | Least direct gap (eV) | ε₁(0) along x | Along y | Along z | Mean |
| --- | --- | --- | --- | --- | --- | --- | --- | --- |
| 2×1×1 | 2 | 608 | 23.39 | 1.087 | 8.438 | 7.353 | 7.555 | 7.782 |
| 3×2×2 | 8 | 608 | 23.26 | 0.964 | 8.487 | 8.543 | 8.393 | 8.475 |

A run is complete up to its top band's lowest level, measured from the valence top. VASP rounds the number of bands up to suit its processors, so two meshes can have unlike numbers. The finer mesh is the one used from here on. As a check, the static limit was also summed directly from the dipoles at the mesh's points, as ε = 1 + (8π e²/V) Σ w r²/ΔE, where r² is the squared dipole as a mean over x, y and z, with e² = 14.400 eV Å, V = 1034.43 Å³ and w each point's weight with its spins. That gives 8.474, against 8.482 from VASP. Up to 21 eV, where both runs are complete, this sum is 7.581 on the coarser mesh and 8.277 on the finer. The table shows how this sum and the oscillator strengths build up with the transitions' energy.

| Up to (eV) | ε₁(0) so far | Electrons' worth of strength |
| --- | --- | --- |
| 1 | 1.076 | 0.05 |
| 2 | 2.968 | 3.20 |
| 3 | 4.829 | 11.86 |
| 4 | 5.921 | 21.64 |
| 5 | 6.568 | 31.34 |
| 6 | 6.998 | 41.03 |
| 7 | 7.291 | 50.22 |
| 8 | 7.495 | 58.75 |
| 10 | 7.757 | 74.41 |
| 12 | 7.919 | 89.04 |
| 14 | 8.034 | 103.43 |
| 16 | 8.116 | 117.36 |
| 18 | 8.184 | 132.06 |
| 20 | 8.244 | 148.20 |
| 22 | 8.310 | 169.94 |
| 24 | 8.375 | 195.87 |
| 26 | 8.415 | 214.60 |
| 28 | 8.438 | 226.66 |
| 30 | 8.452 | 235.81 |
| all | 8.474 | 262.43 |

A complete set of bands would give about the cell's 618 electrons, so 356 are missing, all in transitions above 23.26 eV. One electron's strength at the energy ΔE adds (4π e² ħ²/mV)/ΔE² = 1.33 eV²/ΔE² to the static permittivity. So the permittivity here is too low, by at most 356 × 1.33/23.26² = 0.88, and by less as far as those transitions lie higher.

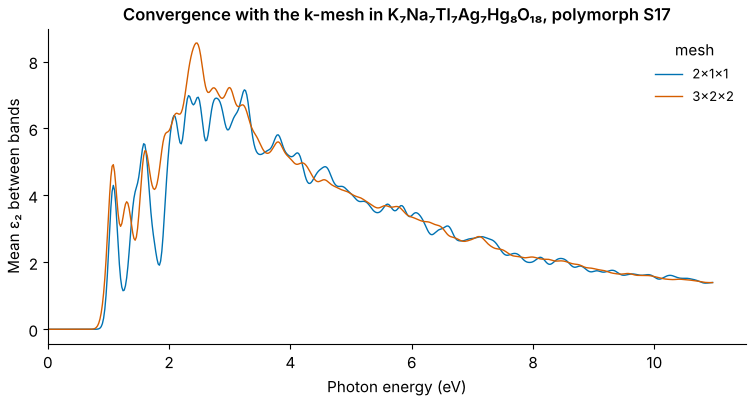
The mean ε₂ of transitions between bands on each k-mesh, as calculated, with no shift and no further smoothing.

#### The gap

The band edges were sought on the finer mesh and in a further run at the held density, at Γ and at the band edges' own points. These are VASP's levels in eV round the gap, where the edges and the least direct gap lie.

```
 k-point     1 :       0.0000    0.5000    0.5000
  band No.  band energies     occupation
    308       2.8313      2.00000
    309       3.1501      2.00000
    310       4.1142      0.00000
    311       4.1926      0.00000
 k-point     3 :       0.3333    0.0000    0.5000
  band No.  band energies     occupation
    308       2.7471      2.00000
    309       3.0171      2.00000
    310       4.0787      0.00000
    311       4.3400      0.00000
```

So r²SCAN+rVV10 has the valence top at (0, 0.5, 0.5) and the conduction bottom at (0.333, 0, 0.5), and its gap is 4.0787 − 3.1501 = 0.929 eV. The least direct gap is 0.964 eV, at (0, 0.5, 0.5).

A semilocal functional tends to make gaps too narrow, so the levels were calculated again in the hybrid HSE06. A gap needs fewer k-points than a spectrum does. It was run at 500 eV on a 2×1×1 mesh, with the band edges' own points added at no weight where the mesh lacks them. r²SCAN was run first with the same settings and no rVV10, to give the starting orbitals and a gap to compare with.

```
 k-point     3 :       0.0000    0.3333    0.5000
  band No.  band energies     occupation
    308       2.8636      2.00000
    309       3.1472      2.00000
    310       4.1531      0.00000
    311       4.2397      0.00000
 k-point     4 :       0.3333    0.0000    0.5000
  band No.  band energies     occupation
    308       2.7768      2.00000
    309       3.0433      2.00000
    310       4.1266      0.00000
    311       4.3857      0.00000
```

Its gap is 4.1266 − 3.1472 = 0.979 eV, and its least direct gap among these few points 1.006 eV. The hybrid then took these settings and cycles.

```
ENCUT = 500
NBANDS = 336
GGA = PE
LHFCALC = True
HFSCREEN = 0.20787
PRECFOCK = Fast
```

```
       N       E                     dE             d eps       ncg     rms          rms(c)
DAV:   1    -0.210388578731E+03   -0.21039E+03   -0.70366E+00  3696   0.947E+00    0.375E+00
DAV:   2    -0.210518754548E+03   -0.13018E+00   -0.95694E-01  4656   0.432E+00    0.375E+00
DAV:   3    -0.210510618231E+03    0.81363E-02   -0.92249E-02  4440   0.127E+00    0.284E+00
DAV:   4    -0.210503689004E+03    0.69292E-02   -0.13177E-02  3000   0.545E-01    0.207E+00
DAV:   5    -0.210500079787E+03    0.36092E-02   -0.43398E-03  2072   0.305E-01    0.150E+00
DAV:   6    -0.210498298617E+03    0.17812E-02   -0.28559E-03  1848   0.227E-01    0.109E+00
DAV:   7    -0.210497406313E+03    0.89230E-03   -0.15070E-03  1648   0.206E-01    0.801E-01
DAV:   8    -0.210496960344E+03    0.44597E-03   -0.12828E-03  1560   0.192E-01
   1 F= -.21049696E+03 E0= -.21049696E+03  d E =-.523877E-13
```

These are its levels at every point that was run.

```
 k-point     1 :       0.0000    0.0000    0.0000
  band No.  band energies     occupation
    308       2.4385      2.00000
    309       2.7866      2.00000
    310       4.2739      0.00000
    311       4.4472      0.00000
 k-point     2 :       0.5000    0.0000    0.0000
  band No.  band energies     occupation
    308       2.3574      2.00000
    309       2.5263      2.00000
    310       4.3667      0.00000
    311       4.3915      0.00000
 k-point     3 :       0.0000    0.3333    0.5000
  band No.  band energies     occupation
    308       2.6141      2.00000
    309       2.9545      0.46587
    310       4.2420      0.00000
    311       4.3470      0.00000
 k-point     4 :       0.3333    0.0000    0.5000
  band No.  band energies     occupation
    308       2.5020      2.00000
    309       2.8114      2.00000
    310       4.1937      0.00000
    311       4.5265      0.00000
```

Filled bands are counted from the number of electrons, so the lower half of each point's levels is filled. VASP prints other occupations for some, since it smears them, and points of no weight don't set its Fermi level.

The valence top lies at (0, 0.333, 0.5) and the conduction bottom at (0.333, 0, 0.5), so the gap is 4.1937 − 2.9545 = 1.239 eV. Among these points the least direct gap is 1.288 eV, at (0, 0.333, 0.5). At the same settings the hybrid thus changes the gap by +0.260 eV. Those settings, with no rVV10, a lower cutoff and fewer points, take the gap from r²SCAN+rVV10's 0.929 to 0.979 eV, which no error bar here covers. Against the gap of the spectrum's own bands, HSE06's lies 1.2392 − 0.9286 = 0.3106 eV higher. Moving all their empty levels up by that puts their least direct gap at 0.964 + 0.311 = 1.27 eV.

For an error bar both were run again on a 1×1×1 mesh. First r²SCAN, then HSE06:

```
 k-point     2 :       0.0000    0.3333    0.5000
  band No.  band energies     occupation
    308       2.8881      2.00000
    309       3.1631      2.00000
    310       4.1573      0.00000
    311       4.2428      0.00000
 k-point     3 :       0.3333    0.0000    0.5000
  band No.  band energies     occupation
    308       2.7961      2.00000
    309       3.0414      2.00000
    310       4.1259      0.00000
    311       4.3921      0.00000
```

```
 k-point     2 :       0.0000    0.3333    0.5000
  band No.  band energies     occupation
    308       2.6034      2.00000
    309       2.9408      0.91757
    310       4.2491      0.00000
    311       4.3743      0.00000
 k-point     3 :       0.3333    0.0000    0.5000
  band No.  band energies     occupation
    308       2.5190      2.00000
    309       2.8072      2.00000
    310       4.1932      0.00000
    311       4.5298      0.00000
```

Here the gaps are 4.1259 − 3.1631 = 0.963 eV and 4.1932 − 2.9408 = 1.252 eV, so the hybrid's change is +0.290 eV. HSE06's gaps on the two meshes differ by |1.2392 − 1.2524| = 0.0132 eV.

Heavy atoms' orbitals make up part of the band edges, so r²SCAN was also run with spinors and spin–orbit coupling, self-consistently on a 2×1×1 mesh with the band edges' own points added. Without the coupling it gave edges that are already printed above. These are the edges with it, where each level holds one electron.

```
 k-point     3 :       0.0000    0.3333    0.5000
  band No.  band energies     occupation
    615       2.8485      1.00000
    616       2.8535      1.00000
    617       3.1225      1.00000
    618       3.1320      1.00000
    619       4.1199      0.00000
    620       4.1402      0.00000
    621       4.2057      0.00000
    622       4.2236      0.00000
 k-point     4 :       0.3333    0.0000    0.5000
  band No.  band energies     occupation
    615       2.7598      1.00000
    616       2.7682      1.00000
    617       3.0181      1.00000
    618       3.0238      1.00000
    619       4.0948      0.00000
    620       4.1054      0.00000
    621       4.3533      0.00000
    622       4.3830      0.00000
```

The gap goes from 4.1266 − 3.1472 = 0.979 eV to 4.0948 − 3.1320 = 0.963 eV, a change of -0.017 eV. Added to HSE06's gap, that gives 1.22 eV. The spectrum below leaves the coupling out.

#### Which transitions are allowed

A transition's oscillator strength along an axis is f = ΔE |r|² / (ħ²/2m), with r the dipole between its two states, read from VASP's file WAVEDER. It is added up over degenerate levels, for one spin. ħ²/2m is 3.810 eV Å². Here and below, physical constants are CODATA's. V1 is the highest filled band and C1 the lowest empty one. Here a transition counts as allowed if f reaches 0.05 along some axis, as forbidden if it stays under 0.001, and as weak in between. These are the lowest at the points of the further run, among those from at most the 11 highest filled bands to at most the 7 lowest empty ones, with r²SCAN+rVV10's own energies.

At (0, 0.5, 0.5):

| ΔE (eV) | From | To | r² along x, y, z (Å²) | f along x | f along y | f along z | Kind |
| --- | --- | --- | --- | --- | --- | --- | --- |
| 0.964 | V1 (O p 46% and Tl s 15%) | C1 (O p 32%, Hg p 14% and Ag d 12%) | 1.3263, 1.8991, 0.5531 | 0.3356 | 0.4805 | 0.1400 | allowed |
| 1.042 | V1 (O p 46% and Tl s 15%) | C2 (O p 29%, Hg p 17%, Ag d 13% and Tl s 10%) | 1.7382, 0.0690, 0.0904 | 0.4756 | 0.0189 | 0.0247 | allowed |
| 1.283 | V2 (O p 47% and Ag d 13%) | C1 (O p 32%, Hg p 14% and Ag d 12%) | 3.6058, 0.2187, 1.3121 | 1.2142 | 0.0737 | 0.4418 | allowed |
| 1.361 | V2 (O p 47% and Ag d 13%) | C2 (O p 29%, Hg p 17%, Ag d 13% and Tl s 10%) | 0.5398, 0.0914, 0.4258 | 0.1929 | 0.0327 | 0.1521 | allowed |
| 1.496 | V1 (O p 46% and Tl s 15%) | C3 (O p 30%, Hg p 15% and Tl s 12%) | 0.0270, 0.1386, 0.1296 | 0.0106 | 0.0544 | 0.0509 | allowed |
| 1.577 | V3 (O p 52%, Tl s 12% and Ag d 10%) | C1 (O p 32%, Hg p 14% and Ag d 12%) | 0.4858, 0.0610, 0.3858 | 0.2011 | 0.0253 | 0.1596 | allowed |
| 1.622 | V4 (O p 58%, Tl s 12% and Ag d 10%) | C1 (O p 32%, Hg p 14% and Ag d 12%) | 0.2630, 0.0234, 0.6833 | 0.1120 | 0.0100 | 0.2910 | allowed |
| 1.639 | V1 (O p 46% and Tl s 15%) | C4 (O p 32%, Tl s 15% and Ag d 13%) | 0.0180, 0.0824, 1.3550 | 0.0077 | 0.0355 | 0.5830 | allowed |
| 1.655 | V3 (O p 52%, Tl s 12% and Ag d 10%) | C2 (O p 29%, Hg p 17%, Ag d 13% and Tl s 10%) | 0.1364, 0.2755, 0.5115 | 0.0592 | 0.1197 | 0.2222 | allowed |
| 1.701 | V4 (O p 58%, Tl s 12% and Ag d 10%) | C2 (O p 29%, Hg p 17%, Ag d 13% and Tl s 10%) | 0.4645, 0.2994, 0.2842 | 0.2073 | 0.1336 | 0.1268 | allowed |
| 1.746 | V5 (O p 66% and Tl s 11%) | C1 (O p 32%, Hg p 14% and Ag d 12%) | 0.0103, 0.1362, 0.0082 | 0.0047 | 0.0624 | 0.0037 | allowed |
| 1.774 | V1 (O p 46% and Tl s 15%) | C5 (O p 25%, Hg p 15% and Tl p 13%) | 0.7637, 0.5441, 0.1410 | 0.3557 | 0.2534 | 0.0657 | allowed |

At (0, 0.333, 0.5):

| ΔE (eV) | From | To | r² along x, y, z (Å²) | f along x | f along y | f along z | Kind |
| --- | --- | --- | --- | --- | --- | --- | --- |
| 0.985 | V1 (O p 47% and Tl s 14%) | C1 (O p 32%, Hg p 14% and Ag d 12%) | 1.4111, 1.2621, 0.5513 | 0.3647 | 0.3262 | 0.1425 | allowed |
| 1.070 | V1 (O p 47% and Tl s 14%) | C2 (O p 30%, Hg p 16% and Ag d 13%) | 1.4664, 0.1216, 0.0381 | 0.4119 | 0.0342 | 0.0107 | allowed |
| 1.276 | V2 (O p 47%, Ag d 13% and Tl s 10%) | C1 (O p 32%, Hg p 14% and Ag d 12%) | 2.8788, 0.2936, 1.1990 | 0.9644 | 0.0984 | 0.4017 | allowed |
| 1.362 | V2 (O p 47%, Ag d 13% and Tl s 10%) | C2 (O p 30%, Hg p 16% and Ag d 13%) | 0.8910, 0.0143, 0.6581 | 0.3185 | 0.0051 | 0.2352 | allowed |
| 1.518 | V1 (O p 47% and Tl s 14%) | C3 (O p 30%, Hg p 12% and Tl s 12%) | 0.1342, 0.3370, 0.4467 | 0.0534 | 0.1342 | 0.1779 | allowed |
| 1.568 | V3 (O p 56% and Tl s 13%) | C1 (O p 32%, Hg p 14% and Ag d 12%) | 0.5503, 0.1120, 0.0583 | 0.2264 | 0.0461 | 0.0240 | allowed |
| 1.644 | V4 (O p 54%, Ag d 13% and Tl s 11%) | C1 (O p 32%, Hg p 14% and Ag d 12%) | 0.0120, 0.1036, 0.7136 | 0.0052 | 0.0447 | 0.3079 | allowed |
| 1.653 | V3 (O p 56% and Tl s 13%) | C2 (O p 30%, Hg p 16% and Ag d 13%) | 0.2490, 0.1835, 0.1586 | 0.1080 | 0.0796 | 0.0688 | allowed |
| 1.684 | V1 (O p 47% and Tl s 14%) | C4 (O p 31%, Tl s 13%, Ag d 11% and Hg p 11%) | 0.1948, 0.1954, 0.8637 | 0.0861 | 0.0864 | 0.3819 | allowed |
| 1.729 | V4 (O p 54%, Ag d 13% and Tl s 11%) | C2 (O p 30%, Hg p 16% and Ag d 13%) | 0.2663, 0.2202, 0.6340 | 0.1209 | 0.0999 | 0.2878 | allowed |
| 1.783 | V5 (O p 64%) | C1 (O p 32%, Hg p 14% and Ag d 12%) | 0.1195, 0.0443, 0.0139 | 0.0559 | 0.0207 | 0.0065 | allowed |
| 1.809 | V2 (O p 47%, Ag d 13% and Tl s 10%) | C3 (O p 30%, Hg p 12% and Tl s 12%) | 0.0783, 0.1590, 0.6119 | 0.0372 | 0.0755 | 0.2905 | allowed |

At (0.333, 0, 0.5):

| ΔE (eV) | From | To | r² along x, y, z (Å²) | f along x | f along y | f along z | Kind |
| --- | --- | --- | --- | --- | --- | --- | --- |
| 1.062 | V1 (O p 49%, Tl s 16% and Ag d 12%) | C1 (O p 32%, Hg p 16% and Tl s 14%) | 0.2346, 1.3865, 1.4122 | 0.0654 | 0.3863 | 0.3935 | allowed |
| 1.323 | V1 (O p 49%, Tl s 16% and Ag d 12%) | C2 (O p 36%, Hg p 14% and Ag d 13%) | 0.0329, 0.5436, 0.1266 | 0.0114 | 0.1888 | 0.0440 | allowed |
| 1.332 | V2 (O p 48%, Ag d 12% and Tl s 12%) | C1 (O p 32%, Hg p 16% and Tl s 14%) | 0.0455, 0.0189, 0.3140 | 0.0159 | 0.0066 | 0.1098 | allowed |
| 1.565 | V3 (O p 55%, Ag d 11% and Tl s 11%) | C1 (O p 32%, Hg p 16% and Tl s 14%) | 0.2827, 0.1297, 0.7339 | 0.1161 | 0.0533 | 0.3014 | allowed |
| 1.593 | V2 (O p 48%, Ag d 12% and Tl s 12%) | C2 (O p 36%, Hg p 14% and Ag d 13%) | 0.2243, 0.0716, 0.2289 | 0.0938 | 0.0299 | 0.0957 | allowed |
| 1.631 | V1 (O p 49%, Tl s 16% and Ag d 12%) | C3 (O p 28% and Tl p 10%) | 0.3420, 0.4422, 0.6124 | 0.1464 | 0.1893 | 0.2622 | allowed |
| 1.816 | V4 (O p 57% and Ag d 13%) | C1 (O p 32%, Hg p 16% and Tl s 14%) | 0.2944, 0.1496, 0.8222 | 0.1403 | 0.0713 | 0.3918 | allowed |
| 1.826 | V3 (O p 55%, Ag d 11% and Tl s 11%) | C2 (O p 36%, Hg p 14% and Ag d 13%) | 0.0196, 0.0138, 0.0451 | 0.0094 | 0.0066 | 0.0216 | weak |
| 1.850 | V1 (O p 49%, Tl s 16% and Ag d 12%) | C4 (O p 29%, Hg p 15% and Tl s 13%) | 0.1044, 0.0446, 0.1157 | 0.0507 | 0.0216 | 0.0562 | allowed |
| 1.870 | V5 (O p 66%) | C1 (O p 32%, Hg p 16% and Tl s 14%) | 0.0788, 0.0008, 0.2692 | 0.0387 | 0.0004 | 0.1322 | allowed |
| 1.901 | V2 (O p 48%, Ag d 12% and Tl s 12%) | C3 (O p 28% and Tl p 10%) | 0.2822, 0.5129, 0.0872 | 0.1408 | 0.2559 | 0.0435 | allowed |
| 1.912 | V6 (O p 68% and Tl s 11%) | C1 (O p 32%, Hg p 16% and Tl s 14%) | 0.0129, 0.0704, 0.0751 | 0.0065 | 0.0353 | 0.0377 | weak |

At Γ:

| ΔE (eV) | From | To | r² along x, y, z (Å²) | f along x | f along y | f along z | Kind |
| --- | --- | --- | --- | --- | --- | --- | --- |
| 1.087 | V1 (O p 50% and Ag d 10%) | C1 (O p 32%, Ag d 18% and Hg p 12%) | 3.0304, 1.0883, 0.0148 | 0.8648 | 0.3106 | 0.0042 | allowed |
| 1.267 | V1 (O p 50% and Ag d 10%) | C2 (O p 36%, Hg p 16%, Ag d 13% and Tl s 10%) | 0.1638, 0.0820, 0.4004 | 0.0545 | 0.0273 | 0.1331 | allowed |
| 1.398 | V2 (O p 50%, Tl s 16% and Ag d 13%) | C1 (O p 32%, Ag d 18% and Hg p 12%) | 0.9379, 0.1190, 0.7876 | 0.3442 | 0.0437 | 0.2891 | allowed |
| 1.547 | V3 (O p 56%, Ag d 12% and Tl s 11%) | C1 (O p 32%, Ag d 18% and Hg p 12%) | 0.2461, 0.0650, 0.1109 | 0.0999 | 0.0264 | 0.0450 | allowed |
| 1.578 | V2 (O p 50%, Tl s 16% and Ag d 13%) | C2 (O p 36%, Hg p 16%, Ag d 13% and Tl s 10%) | 0.0199, 0.0002, 1.0907 | 0.0083 | 0.0001 | 0.4517 | allowed |
| 1.587 | V4 (O p 51%, Hg s 11% and Tl s 11%) | C1 (O p 32%, Ag d 18% and Hg p 12%) | 0.9010, 0.2060, 0.0115 | 0.3752 | 0.0858 | 0.0048 | allowed |
| 1.625 | V1 (O p 50% and Ag d 10%) | C3 (O p 29%, Hg p 16% and Tl s 10%) | 1.2355, 0.0716, 0.0002 | 0.5269 | 0.0305 | 0.0001 | allowed |
| 1.727 | V3 (O p 56%, Ag d 12% and Tl s 11%) | C2 (O p 36%, Hg p 16%, Ag d 13% and Tl s 10%) | 0.0420, 0.0014, 0.0455 | 0.0190 | 0.0006 | 0.0206 | weak |
| 1.766 | V4 (O p 51%, Hg s 11% and Tl s 11%) | C2 (O p 36%, Hg p 16%, Ag d 13% and Tl s 10%) | 0.2720, 0.2118, 0.2687 | 0.1261 | 0.0982 | 0.1245 | allowed |
| 1.773 | V1 (O p 50% and Ag d 10%) | C4 (O p 27%, Hg p 18% and Tl p 16%) | 0.2761, 0.0135, 0.1013 | 0.1285 | 0.0063 | 0.0471 | allowed |
| 1.798 | V5 (O p 64%) | C1 (O p 32%, Ag d 18% and Hg p 12%) | 0.0007, 0.0182, 0.0013 | 0.0003 | 0.0086 | 0.0006 | weak |
| 1.912 | V6 (O p 64% and Tl s 11%) | C1 (O p 32%, Ag d 18% and Hg p 12%) | 0.2215, 0.0041, 0.0003 | 0.1112 | 0.0020 | 0.0001 | allowed |

The lowest transition, at (0, 0.5, 0.5), goes from O p 46% and Tl s 15% to O p 32%, Hg p 14% and Ag d 12%. It is allowed, with f = 0.481 along y.

#### The spectrum

These are rows of VASP's imaginary part, every 0.1 eV and then every 0.5, on the 3×2×2 mesh, from just under the gap, before any shift.

```
  frequency dependent IMAGINARY DIELECTRIC FUNCTION (independent particle, no local field effects) density-density
     E(ev)      X         Y         Z
    0.700000    0.000660    0.000941    0.000276
    0.800000    0.051461    0.072634    0.021943
    0.900000    0.770230    1.033593    0.358014
    1.000000    3.982499    4.314196    1.847871
    1.100000    6.840040    4.806520    2.499374
    1.200000    4.639102    2.015897    2.592990
    1.300000    4.675769    1.980637    4.835057
    1.400000    3.124093    1.415300    4.082334
    1.500000    3.858129    1.555664    4.797837
    1.600000    5.685050    2.803463    7.564165
    1.700000    4.253010    3.538610    5.485678
    1.800000    4.046085    4.005522    5.145324
    1.900000    4.843789    5.996943    5.843448
    2.000000    3.919095    8.436278    5.269141
    2.100000    3.950714    9.857142    5.759399
    2.200000    4.943572    8.705499    5.848732
    2.300000    6.550988    9.108135    6.586069
    2.400000    7.010858    9.422852    8.731298
    2.500000    7.132426    9.252942    8.802661
    2.600000    6.857258    7.143944    7.766517
    2.700000    7.262597    6.577436    7.751452
    2.800000    7.638473    6.551343    6.987238
    2.900000    7.155316    6.912072    6.593949
    3.000000    7.464988    6.866369    7.363511
    3.100000    6.322942    6.796541    7.212912
    3.200000    6.439158    6.918210    6.753029
    3.300000    6.569090    6.181988    6.303715
    3.400000    6.251375    5.554938    5.940932
    3.500000    5.608924    5.462620    5.524182
    3.600000    4.974821    5.285914    5.514772
    3.700000    5.380570    5.500800    5.259573
    3.800000    5.870996    5.732214    5.200178
    3.900000    5.378899    5.528819    5.028340
    4.000000    4.958553    5.717743    4.622817
    4.100000    4.689198    5.608412    4.450398
    4.200000    4.844848    5.685259    4.374692
    4.300000    4.844370    5.206673    4.310366
    4.400000    4.455028    4.778136    4.177664
    4.500000    4.332873    4.884428    4.130275
    4.600000    4.359629    4.830128    4.105118
    4.700000    4.401748    4.504643    3.945833
    4.800000    4.272157    4.421469    3.945691
    4.900000    3.903368    4.538517    3.985299
    5.000000    3.780552    4.350729    3.977919
    5.100000    3.998646    4.066601    3.811125
    5.200000    4.069425    3.957746    3.603881
    5.300000    3.914742    3.900405    3.441739
    5.400000    3.793692    3.785906    3.382532
    5.500000    3.629070    3.852574    3.503354
    5.600000    3.695996    3.931297    3.434974
    5.700000    3.728818    3.853942    3.385607
    5.800000    3.776169    3.801086    3.296688
    5.900000    3.470591    3.717421    3.170224
    6.000000    3.312650    3.559730    3.186950
    6.100000    3.388528    3.335654    3.159219
    6.200000    3.208572    3.345604    3.118221
    6.300000    2.977549    3.489179    3.115599
    6.400000    2.991341    3.325092    3.045334
    6.500000    3.160233    3.083366    2.854602
    6.600000    3.016901    2.890340    2.564704
    6.700000    2.885597    2.812519    2.513945
    6.800000    2.616468    2.776446    2.552780
    6.900000    2.494419    2.767902    2.649226
    7.000000    2.484755    2.823219    2.743652
    7.100000    2.514428    2.995412    2.800443
    7.200000    2.460383    2.876096    2.629264
    7.300000    2.386182    2.567609    2.504823
    7.400000    2.314287    2.475823    2.438260
    7.500000    2.174711    2.493624    2.450503
    7.600000    2.036753    2.363203    2.381370
    7.700000    2.078221    2.215198    2.248182
    7.800000    2.206108    2.202034    2.048812
    7.900000    2.146846    2.224094    2.037872
    8.000000    2.067805    2.250201    2.150700
    8.100000    2.003284    2.174840    2.147425
    8.200000    2.017910    2.148034    2.137640
    8.300000    1.994402    2.071580    2.142938
    8.400000    1.975591    2.032106    2.102820
    8.500000    1.991355    2.096016    2.043766
    8.600000    1.927528    2.052456    1.969478
    8.700000    1.885993    1.991931    1.940776
    8.800000    1.863497    1.896632    1.934750
    8.900000    1.814980    1.817202    1.866414
    9.000000    1.821170    1.836102    1.776915
    9.100000    1.786794    1.834833    1.723774
    9.200000    1.744393    1.773402    1.692889
    9.300000    1.683740    1.719171    1.639391
    9.400000    1.641787    1.685088    1.631959
    9.500000    1.653585    1.635148    1.674141
    9.600000    1.689574    1.606794    1.676631
    9.700000    1.638518    1.577207    1.624836
    9.800000    1.611048    1.594168    1.616193
    9.900000    1.628027    1.571946    1.626518
   10.000000    1.616061    1.524513    1.587425
   10.100000    1.559226    1.494914    1.529942
   10.200000    1.510310    1.466253    1.514098
   10.300000    1.510048    1.442007    1.505960
   10.400000    1.537286    1.436182    1.510192
   10.500000    1.539865    1.444143    1.467787
   10.600000    1.505810    1.460643    1.428662
   10.700000    1.447393    1.423594    1.449576
   10.800000    1.402194    1.396190    1.434424
   10.900000    1.382080    1.374433    1.418559
   11.000000    1.432213    1.357992    1.386552
   11.500000    1.333658    1.316097    1.314307
   12.000000    1.275625    1.258432    1.337322
   12.500000    1.220572    1.213830    1.265413
   13.000000    1.177333    1.109172    1.143218
   13.500000    1.139464    1.073523    1.122114
   14.000000    1.020190    0.947557    1.038534
   14.500000    0.969397    0.915220    1.035253
   15.000000    0.980789    0.933306    1.021322
   15.500000    0.960551    0.945409    0.986962
   16.000000    0.960899    0.945242    0.950008
   16.500000    0.929964    0.857706    0.920139
   17.000000    0.956602    0.896836    0.891326
   17.500000    0.929357    0.887928    0.864846
   18.000000    0.882359    0.852292    0.836744
   18.500000    0.858020    0.819110    0.848443
   19.000000    0.880087    0.858848    0.872614
   19.500000    0.960850    0.857196    0.894015
   20.000000    1.079904    0.963728    0.988763
   20.500000    1.087009    1.041841    1.084980
   21.000000    1.095806    1.100467    1.096111
   21.500000    1.054791    1.049810    1.080841
   22.000000    1.088808    1.139802    1.157850
   22.500000    1.206436    1.262777    1.192959
   23.000000    1.206296    1.193892    1.243985
```

Every transition under 30 eV was moved up by the 0.311 eV that brings the gap to HSE06's, with its dipole kept, and ε₁ was found again. That takes the mean static permittivity from 8.47 to 7.71, with principal values from 7.49 to 7.93.

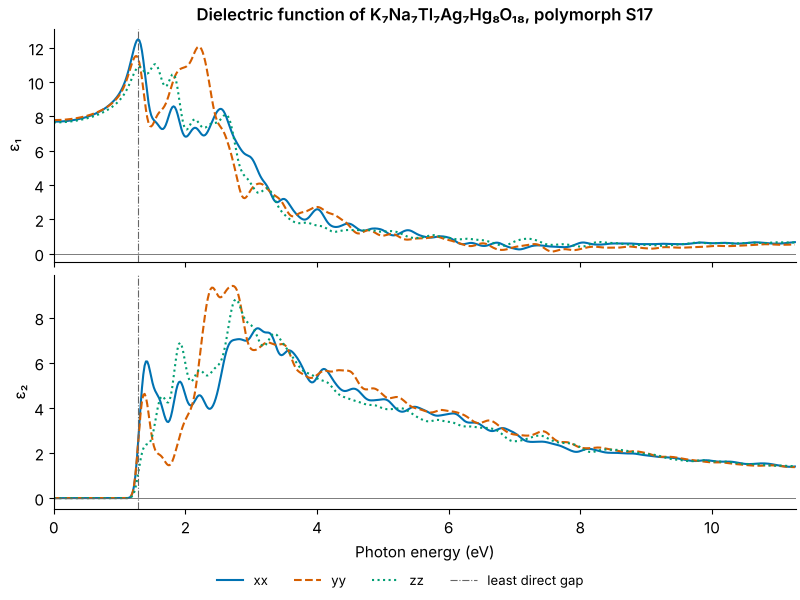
The real (top) and imaginary (bottom) diagonal parts of the dielectric tensor from independent transitions in r²SCAN+rVV10, moved up by 0.31 eV to HSE06's gap, smoothed by 0.05 eV.

The table gives the tensor that results, in the axes above, each value as a mean over 0.02 eV. The complex index is n + ik = √ε, the absorption coefficient is α = 4πk/λ, and the reflectance face on is |(√ε − 1)/(√ε + 1)|². In the table n, k and α are those of the mean of the tensor's diagonal, and R is the mean over its three principal polarisations.

| Energy (eV) | ε₁ xx | ε₁ yy | ε₁ zz | ε₁ xy | ε₁ xz | ε₁ yz | ε₂ xx | ε₂ yy | ε₂ zz | ε₂ xy | ε₂ xz | ε₂ yz | n | k | α (1/µm) | R (%) |
| --- | --- | --- | --- | --- | --- | --- | --- | --- | --- | --- | --- | --- | --- | --- | --- | --- |
| 0.0 | 7.69 | 7.79 | 7.65 | 0.04 | -0.03 | 0.20 | 0.00 | 0.00 | 0.00 | 0.00 | 0.00 | 0.00 | 2.776 | 0.000 | 0.00 | 22.1 |
| 0.3 | 7.78 | 7.87 | 7.73 | 0.04 | -0.03 | 0.21 | 0.00 | 0.00 | 0.00 | 0.00 | 0.00 | 0.00 | 2.792 | 0.000 | 0.00 | 22.3 |
| 0.4 | 7.86 | 7.94 | 7.79 | 0.04 | -0.03 | 0.22 | 0.00 | 0.00 | 0.00 | 0.00 | 0.00 | 0.00 | 2.804 | 0.000 | 0.00 | 22.5 |
| 0.5 | 7.96 | 8.03 | 7.88 | 0.04 | -0.03 | 0.23 | 0.00 | 0.00 | 0.00 | 0.00 | 0.00 | 0.00 | 2.821 | 0.000 | 0.00 | 22.7 |
| 0.6 | 8.10 | 8.15 | 8.00 | 0.05 | -0.03 | 0.25 | 0.00 | 0.00 | 0.00 | 0.00 | 0.00 | 0.00 | 2.843 | 0.000 | 0.00 | 23.0 |
| 0.7 | 8.28 | 8.31 | 8.15 | 0.05 | -0.04 | 0.27 | 0.00 | 0.00 | 0.00 | 0.00 | 0.00 | 0.00 | 2.871 | 0.000 | 0.00 | 23.4 |
| 0.8 | 8.52 | 8.52 | 8.34 | 0.06 | -0.04 | 0.31 | 0.00 | 0.00 | 0.00 | 0.00 | 0.00 | 0.00 | 2.908 | 0.000 | 0.00 | 23.8 |
| 0.9 | 8.85 | 8.80 | 8.58 | 0.06 | -0.05 | 0.37 | 0.00 | 0.00 | 0.00 | 0.00 | 0.00 | 0.00 | 2.957 | 0.000 | 0.00 | 24.4 |
| 1.0 | 9.32 | 9.22 | 8.92 | 0.07 | -0.08 | 0.47 | 0.00 | 0.00 | 0.00 | 0.00 | 0.00 | 0.00 | 3.026 | 0.000 | 0.00 | 25.3 |
| 1.1 | 10.14 | 9.97 | 9.45 | 0.02 | -0.16 | 0.70 | 0.00 | 0.00 | 0.00 | 0.00 | 0.00 | 0.00 | 3.139 | 0.000 | 0.00 | 26.7 |
| 1.2 | 11.67 | 11.33 | 10.35 | 0.22 | -0.23 | 1.16 | 0.00 | 0.00 | 0.00 | 0.00 | 0.00 | 0.00 | 3.334 | 0.000 | 0.00 | 28.9 |
| 1.3 | 13.05 | 11.71 | 11.13 | 1.15 | 0.21 | 0.91 | 3.60 | 3.83 | 1.63 | 0.24 | -0.52 | 1.79 | 3.486 | 0.433 | 5.71 | 31.4 |
| 1.4 | 9.80 | 7.93 | 10.26 | 0.07 | 0.61 | -1.22 | 6.86 | 5.07 | 2.54 | 1.21 | -0.23 | 1.83 | 3.149 | 0.766 | 10.86 | 30.1 |
| 1.5 | 7.65 | 7.32 | 11.07 | -0.24 | 0.91 | -1.26 | 4.74 | 2.17 | 2.45 | 0.61 | 0.49 | -0.10 | 2.992 | 0.522 | 7.93 | 26.2 |
| 1.6 | 7.42 | 8.34 | 10.82 | -0.58 | -0.41 | -0.45 | 4.68 | 2.00 | 4.63 | 0.81 | 1.28 | -0.13 | 3.041 | 0.620 | 10.06 | 27.5 |
| 1.7 | 7.24 | 8.56 | 9.31 | -1.05 | -0.96 | -0.46 | 3.25 | 1.53 | 4.26 | 0.12 | -0.24 | -0.18 | 2.938 | 0.512 | 8.83 | 25.5 |
| 1.8 | 8.89 | 10.01 | 10.90 | -0.54 | 0.06 | -0.27 | 3.65 | 1.46 | 4.50 | -0.49 | -0.63 | -0.55 | 3.192 | 0.501 | 9.15 | 28.5 |
| 1.9 | 7.88 | 10.78 | 9.26 | 0.05 | 0.61 | 0.52 | 5.59 | 2.66 | 7.50 | -0.20 | 0.28 | -0.45 | 3.162 | 0.830 | 15.99 | 30.3 |
| 2.0 | 6.54 | 10.85 | 6.78 | -0.16 | -0.55 | 0.49 | 4.44 | 3.54 | 5.80 | 0.41 | 0.61 | 0.28 | 2.944 | 0.780 | 15.81 | 27.6 |
| 2.1 | 7.32 | 11.25 | 7.90 | -0.89 | -0.57 | 0.14 | 3.96 | 3.92 | 4.96 | 0.23 | -0.39 | 0.32 | 3.052 | 0.701 | 14.92 | 27.8 |
| 2.2 | 7.28 | 12.37 | 7.66 | -0.80 | -0.01 | 0.03 | 4.77 | 5.75 | 5.87 | -0.38 | -0.59 | 0.39 | 3.140 | 0.870 | 19.41 | 29.7 |
| 2.3 | 6.70 | 11.39 | 7.22 | -0.66 | 0.33 | -0.15 | 4.11 | 8.29 | 5.34 | -0.38 | -0.45 | 0.10 | 3.061 | 0.966 | 22.53 | 29.1 |
| 2.4 | 7.67 | 8.97 | 7.68 | -0.86 | 0.84 | 0.14 | 3.89 | 9.67 | 5.61 | -0.58 | -0.22 | 0.14 | 3.036 | 1.052 | 25.60 | 29.9 |
| 2.5 | 8.50 | 7.42 | 7.57 | -1.00 | 0.79 | 0.03 | 4.76 | 8.73 | 5.86 | -1.06 | 0.65 | 0.13 | 2.998 | 1.076 | 27.26 | 30.0 |
| 2.6 | 8.32 | 7.07 | 8.27 | -0.61 | 0.28 | 0.34 | 6.39 | 9.17 | 6.49 | -2.23 | 0.98 | 0.22 | 3.055 | 1.203 | 31.70 | 31.6 |
| 2.7 | 7.01 | 5.77 | 7.64 | 1.41 | -0.51 | 0.31 | 7.04 | 9.41 | 8.57 | -2.43 | 1.01 | 0.53 | 2.965 | 1.407 | 38.50 | 33.5 |
| 2.8 | 6.35 | 4.06 | 5.23 | 2.14 | -0.57 | 0.11 | 7.06 | 9.35 | 8.90 | -0.46 | 0.26 | 1.17 | 2.751 | 1.534 | 43.53 | 33.7 |
| 2.9 | 5.72 | 2.96 | 4.51 | 0.94 | -0.36 | -1.09 | 6.95 | 7.32 | 7.80 | 0.28 | 0.48 | 1.07 | 2.546 | 1.445 | 42.46 | 31.1 |
| 3.0 | 5.73 | 3.84 | 4.10 | 0.71 | -0.70 | -1.25 | 7.15 | 6.52 | 7.75 | -0.48 | 0.53 | -0.02 | 2.552 | 1.399 | 42.54 | 30.5 |
| 3.1 | 4.79 | 4.11 | 3.40 | 1.69 | -1.25 | -0.84 | 7.67 | 6.57 | 7.08 | -0.19 | 0.25 | -0.33 | 2.481 | 1.433 | 45.01 | 30.7 |
| 3.2 | 4.16 | 4.00 | 3.83 | 1.33 | -1.15 | -0.72 | 7.25 | 6.91 | 6.58 | 1.06 | -0.72 | -0.69 | 2.448 | 1.412 | 45.80 | 29.5 |
| 3.3 | 3.49 | 3.53 | 3.72 | 0.40 | -0.47 | -0.09 | 7.47 | 6.89 | 7.29 | 1.19 | -0.90 | -1.06 | 2.412 | 1.496 | 50.02 | 30.2 |
| 3.4 | 2.83 | 3.32 | 2.75 | -0.17 | -0.09 | 0.77 | 6.38 | 6.75 | 7.24 | 0.84 | -0.88 | -0.60 | 2.278 | 1.491 | 51.38 | 29.7 |
| 3.5 | 3.37 | 2.84 | 2.28 | -0.31 | 0.36 | 0.64 | 6.39 | 6.91 | 6.79 | 0.45 | -0.57 | 0.31 | 2.247 | 1.489 | 52.84 | 29.7 |
| 3.6 | 2.71 | 2.08 | 1.95 | -0.39 | 0.29 | 0.04 | 6.61 | 6.31 | 6.39 | 0.05 | -0.01 | 0.47 | 2.129 | 1.512 | 55.17 | 29.5 |
| 3.7 | 2.24 | 2.32 | 1.76 | -0.03 | -0.23 | -0.20 | 6.23 | 5.58 | 5.94 | -0.31 | 0.09 | 0.18 | 2.048 | 1.444 | 54.17 | 28.0 |
| 3.8 | 1.91 | 2.41 | 1.81 | 0.32 | -0.32 | -0.12 | 5.68 | 5.50 | 5.58 | -0.13 | -0.41 | 0.05 | 1.999 | 1.397 | 53.82 | 27.0 |
| 3.9 | 2.19 | 2.60 | 1.78 | 0.27 | 0.07 | 0.01 | 5.04 | 5.27 | 5.53 | 0.05 | -0.43 | 0.00 | 1.988 | 1.328 | 52.50 | 25.7 |
| 4.0 | 2.74 | 2.77 | 1.62 | 0.23 | 0.07 | 0.06 | 5.32 | 5.44 | 5.29 | -0.05 | -0.28 | 0.26 | 2.028 | 1.319 | 53.47 | 25.8 |
| 4.1 | 2.20 | 2.56 | 1.61 | 0.54 | 0.13 | -0.20 | 5.86 | 5.71 | 5.21 | -0.03 | -0.20 | 0.36 | 2.013 | 1.389 | 57.73 | 27.0 |
| 4.2 | 1.60 | 2.33 | 1.30 | 0.52 | -0.02 | -0.46 | 5.43 | 5.56 | 5.05 | 0.39 | -0.17 | 0.19 | 1.919 | 1.393 | 59.30 | 26.8 |
| 4.3 | 1.53 | 2.21 | 1.27 | 0.22 | 0.13 | -0.34 | 5.00 | 5.70 | 4.65 | 0.42 | -0.29 | -0.09 | 1.878 | 1.362 | 59.36 | 26.0 |
| 4.4 | 1.69 | 1.92 | 1.38 | 0.30 | 0.14 | -0.23 | 4.70 | 5.63 | 4.48 | 0.32 | -0.05 | 0.01 | 1.854 | 1.332 | 59.39 | 25.2 |
| 4.5 | 1.80 | 1.61 | 1.37 | 0.20 | -0.06 | -0.44 | 4.82 | 5.70 | 4.39 | 0.65 | -0.12 | -0.01 | 1.846 | 1.346 | 61.41 | 25.4 |
| 4.6 | 1.49 | 1.12 | 1.39 | -0.20 | 0.06 | -0.39 | 4.87 | 5.27 | 4.30 | 0.50 | -0.27 | -0.36 | 1.779 | 1.353 | 63.08 | 25.4 |
| 4.7 | 1.28 | 1.26 | 1.34 | -0.14 | 0.19 | -0.10 | 4.52 | 4.79 | 4.19 | 0.26 | -0.11 | -0.35 | 1.729 | 1.302 | 62.00 | 24.3 |
| 4.8 | 1.46 | 1.42 | 1.41 | -0.12 | 0.02 | -0.06 | 4.31 | 4.85 | 4.12 | 0.25 | 0.04 | -0.26 | 1.743 | 1.270 | 61.77 | 23.6 |
| 4.9 | 1.47 | 1.17 | 1.31 | -0.16 | -0.17 | -0.04 | 4.35 | 4.87 | 4.13 | 0.14 | -0.10 | -0.21 | 1.725 | 1.289 | 64.01 | 24.0 |
| 5.0 | 1.41 | 1.01 | 1.28 | -0.01 | -0.12 | -0.08 | 4.39 | 4.56 | 3.96 | 0.09 | -0.33 | -0.28 | 1.690 | 1.274 | 64.57 | 23.6 |
| 5.1 | 1.09 | 1.17 | 1.33 | 0.01 | 0.07 | 0.05 | 4.32 | 4.39 | 3.93 | 0.23 | -0.43 | -0.36 | 1.670 | 1.262 | 65.22 | 23.3 |
| 5.2 | 1.06 | 1.12 | 1.30 | -0.11 | 0.30 | 0.25 | 3.93 | 4.52 | 3.98 | 0.26 | -0.37 | -0.30 | 1.652 | 1.254 | 66.08 | 23.2 |
| 5.3 | 1.29 | 0.84 | 1.13 | -0.23 | 0.36 | 0.34 | 3.79 | 4.39 | 4.00 | 0.20 | -0.17 | -0.09 | 1.626 | 1.248 | 67.04 | 23.2 |
| 5.4 | 1.41 | 0.81 | 0.94 | -0.28 | 0.32 | 0.23 | 3.97 | 4.10 | 3.83 | -0.04 | -0.04 | 0.10 | 1.606 | 1.235 | 67.59 | 23.0 |
| 5.5 | 1.17 | 0.89 | 0.91 | -0.04 | 0.23 | 0.11 | 4.08 | 3.98 | 3.63 | -0.18 | 0.03 | 0.05 | 1.582 | 1.231 | 68.60 | 22.7 |
| 5.6 | 1.02 | 0.89 | 0.94 | 0.12 | 0.17 | 0.17 | 3.93 | 3.91 | 3.47 | -0.06 | 0.02 | 0.13 | 1.556 | 1.213 | 68.83 | 22.3 |
| 5.7 | 0.92 | 0.92 | 1.06 | 0.17 | 0.17 | 0.01 | 3.80 | 3.79 | 3.38 | 0.05 | 0.00 | 0.22 | 1.541 | 1.187 | 68.55 | 21.6 |
| 5.8 | 0.97 | 1.05 | 1.09 | 0.13 | 0.16 | -0.09 | 3.63 | 3.83 | 3.48 | 0.21 | 0.05 | 0.16 | 1.554 | 1.174 | 68.99 | 21.3 |
| 5.9 | 1.03 | 0.89 | 0.95 | -0.04 | 0.11 | -0.15 | 3.69 | 3.94 | 3.43 | 0.26 | 0.03 | 0.09 | 1.543 | 1.194 | 71.41 | 21.8 |
| 6.0 | 0.95 | 0.80 | 0.95 | -0.15 | 0.13 | -0.17 | 3.72 | 3.85 | 3.39 | 0.11 | 0.05 | 0.04 | 1.527 | 1.196 | 72.72 | 21.9 |
| 6.1 | 0.75 | 0.68 | 0.83 | -0.04 | 0.03 | -0.20 | 3.79 | 3.83 | 3.32 | -0.03 | 0.10 | -0.06 | 1.497 | 1.219 | 75.35 | 22.4 |
| 6.2 | 0.50 | 0.56 | 0.84 | 0.09 | -0.04 | -0.17 | 3.51 | 3.74 | 3.18 | 0.05 | -0.09 | -0.15 | 1.444 | 1.203 | 75.63 | 22.2 |
| 6.3 | 0.64 | 0.43 | 0.89 | 0.03 | 0.18 | -0.03 | 3.32 | 3.57 | 3.18 | 0.14 | -0.12 | -0.28 | 1.427 | 1.177 | 75.14 | 21.5 |
| 6.4 | 0.60 | 0.47 | 0.81 | 0.00 | 0.19 | 0.19 | 3.38 | 3.34 | 3.15 | 0.11 | 0.06 | -0.15 | 1.410 | 1.166 | 75.63 | 21.4 |
| 6.5 | 0.44 | 0.63 | 0.80 | 0.02 | 0.06 | 0.11 | 3.24 | 3.32 | 3.11 | 0.08 | 0.09 | 0.04 | 1.398 | 1.153 | 75.96 | 21.0 |
| 6.6 | 0.47 | 0.54 | 0.72 | 0.07 | 0.02 | 0.03 | 3.00 | 3.48 | 3.12 | 0.17 | 0.02 | 0.03 | 1.384 | 1.156 | 77.34 | 21.1 |
| 6.7 | 0.66 | 0.28 | 0.60 | -0.06 | 0.04 | 0.01 | 2.96 | 3.36 | 3.05 | 0.24 | -0.01 | 0.01 | 1.357 | 1.152 | 78.21 | 21.1 |
| 6.8 | 0.59 | 0.20 | 0.45 | -0.18 | 0.07 | 0.00 | 3.14 | 3.12 | 2.89 | 0.15 | -0.03 | 0.04 | 1.322 | 1.154 | 79.54 | 21.4 |
| 6.9 | 0.38 | 0.27 | 0.51 | -0.13 | 0.11 | -0.06 | 3.03 | 2.89 | 2.58 | -0.03 | 0.01 | 0.05 | 1.274 | 1.113 | 77.82 | 20.5 |
| 7.0 | 0.29 | 0.40 | 0.72 | 0.02 | 0.06 | -0.08 | 2.91 | 2.81 | 2.51 | -0.02 | 0.04 | -0.03 | 1.276 | 1.075 | 76.29 | 19.5 |
| 7.1 | 0.23 | 0.45 | 0.83 | 0.03 | 0.05 | -0.05 | 2.66 | 2.79 | 2.55 | 0.07 | -0.01 | -0.06 | 1.268 | 1.051 | 75.63 | 19.0 |
| 7.2 | 0.39 | 0.50 | 0.89 | 0.03 | 0.10 | 0.01 | 2.49 | 2.76 | 2.64 | 0.06 | 0.00 | -0.06 | 1.283 | 1.025 | 74.83 | 18.2 |
| 7.3 | 0.48 | 0.58 | 0.83 | 0.06 | 0.07 | 0.02 | 2.49 | 2.81 | 2.74 | 0.10 | 0.07 | 0.03 | 1.301 | 1.031 | 76.31 | 18.2 |
| 7.4 | 0.49 | 0.49 | 0.67 | 0.04 | 0.00 | -0.10 | 2.51 | 2.98 | 2.80 | 0.15 | 0.05 | 0.04 | 1.298 | 1.064 | 79.84 | 19.1 |
| 7.5 | 0.42 | 0.17 | 0.51 | 0.02 | -0.02 | -0.13 | 2.48 | 2.92 | 2.65 | 0.15 | -0.02 | -0.10 | 1.240 | 1.081 | 82.20 | 19.8 |
| 7.6 | 0.42 | 0.11 | 0.51 | 0.02 | 0.02 | -0.02 | 2.40 | 2.60 | 2.52 | 0.19 | -0.06 | -0.15 | 1.199 | 1.044 | 80.43 | 19.1 |
| 7.7 | 0.38 | 0.26 | 0.56 | -0.04 | 0.07 | 0.05 | 2.32 | 2.47 | 2.44 | 0.21 | -0.09 | -0.09 | 1.191 | 1.011 | 78.92 | 18.2 |
| 7.8 | 0.38 | 0.27 | 0.54 | -0.07 | 0.13 | 0.03 | 2.19 | 2.50 | 2.45 | 0.19 | -0.04 | -0.03 | 1.184 | 1.004 | 79.35 | 18.0 |
| 7.9 | 0.48 | 0.18 | 0.47 | -0.10 | 0.09 | 0.00 | 2.04 | 2.38 | 2.39 | 0.19 | 0.02 | -0.02 | 1.158 | 0.981 | 78.56 | 17.6 |
| 8.0 | 0.66 | 0.28 | 0.40 | -0.12 | 0.06 | -0.04 | 2.07 | 2.22 | 2.27 | 0.16 | -0.03 | -0.04 | 1.157 | 0.945 | 76.64 | 16.6 |
| 8.1 | 0.63 | 0.37 | 0.46 | -0.15 | 0.11 | -0.03 | 2.21 | 2.21 | 2.06 | 0.15 | -0.06 | -0.09 | 1.162 | 0.929 | 76.29 | 16.1 |
| 8.2 | 0.54 | 0.42 | 0.65 | -0.15 | 0.16 | 0.02 | 2.16 | 2.23 | 2.03 | 0.10 | -0.02 | -0.12 | 1.170 | 0.914 | 75.92 | 15.6 |
| 8.3 | 0.52 | 0.38 | 0.70 | -0.12 | 0.17 | 0.09 | 2.08 | 2.25 | 2.14 | 0.11 | 0.03 | -0.08 | 1.174 | 0.919 | 77.32 | 15.8 |
| 8.4 | 0.56 | 0.35 | 0.63 | -0.16 | 0.15 | 0.07 | 2.01 | 2.18 | 2.16 | 0.13 | 0.08 | 0.00 | 1.160 | 0.912 | 77.68 | 15.7 |
| 8.5 | 0.60 | 0.35 | 0.64 | -0.18 | 0.13 | 0.01 | 2.01 | 2.14 | 2.13 | 0.06 | 0.09 | 0.01 | 1.160 | 0.903 | 77.76 | 15.5 |
| 8.6 | 0.59 | 0.35 | 0.59 | -0.15 | 0.12 | -0.01 | 2.00 | 2.08 | 2.15 | 0.05 | 0.13 | -0.01 | 1.150 | 0.902 | 78.64 | 15.5 |
| 8.7 | 0.61 | 0.42 | 0.54 | -0.15 | 0.05 | -0.02 | 1.97 | 2.04 | 2.10 | 0.03 | 0.13 | -0.02 | 1.146 | 0.889 | 78.40 | 15.1 |
| 8.8 | 0.59 | 0.41 | 0.51 | -0.13 | 0.04 | -0.04 | 1.99 | 2.09 | 2.05 | 0.01 | 0.08 | -0.04 | 1.141 | 0.894 | 79.75 | 15.3 |
| 8.9 | 0.55 | 0.34 | 0.51 | -0.10 | 0.06 | -0.05 | 1.94 | 2.06 | 1.98 | 0.01 | 0.08 | -0.10 | 1.121 | 0.889 | 80.18 | 15.3 |
| 9.0 | 0.56 | 0.32 | 0.53 | -0.08 | 0.05 | 0.02 | 1.89 | 2.00 | 1.95 | 0.06 | 0.10 | -0.13 | 1.112 | 0.875 | 79.85 | 14.9 |
| 9.1 | 0.55 | 0.28 | 0.50 | -0.15 | 0.01 | 0.06 | 1.87 | 1.91 | 1.94 | 0.08 | 0.11 | -0.11 | 1.096 | 0.870 | 80.20 | 14.9 |
| 9.2 | 0.58 | 0.35 | 0.46 | -0.17 | -0.03 | 0.08 | 1.82 | 1.82 | 1.88 | 0.01 | 0.07 | -0.10 | 1.087 | 0.846 | 78.87 | 14.4 |
| 9.3 | 0.58 | 0.39 | 0.46 | -0.13 | 0.00 | 0.12 | 1.82 | 1.84 | 1.79 | -0.02 | 0.03 | -0.06 | 1.084 | 0.838 | 78.96 | 14.1 |
| 9.4 | 0.56 | 0.37 | 0.51 | -0.12 | 0.02 | 0.09 | 1.78 | 1.83 | 1.72 | 0.00 | 0.02 | -0.01 | 1.077 | 0.825 | 78.59 | 13.8 |
| 9.5 | 0.55 | 0.35 | 0.54 | -0.12 | 0.05 | 0.06 | 1.75 | 1.78 | 1.70 | -0.02 | 0.01 | -0.01 | 1.069 | 0.816 | 78.56 | 13.7 |
| 9.6 | 0.56 | 0.36 | 0.56 | -0.10 | 0.08 | 0.06 | 1.69 | 1.72 | 1.65 | 0.00 | 0.04 | -0.04 | 1.061 | 0.795 | 77.34 | 13.1 |
| 9.7 | 0.60 | 0.37 | 0.63 | -0.12 | 0.08 | 0.09 | 1.65 | 1.69 | 1.63 | 0.00 | 0.09 | -0.03 | 1.065 | 0.777 | 76.37 | 12.6 |
| 9.8 | 0.66 | 0.39 | 0.66 | -0.11 | 0.05 | 0.08 | 1.65 | 1.64 | 1.67 | -0.02 | 0.12 | 0.00 | 1.076 | 0.768 | 76.30 | 12.3 |
| 9.9 | 0.64 | 0.41 | 0.61 | -0.12 | 0.01 | 0.06 | 1.69 | 1.61 | 1.68 | -0.01 | 0.13 | 0.01 | 1.073 | 0.774 | 77.71 | 12.5 |
| 10.0 | 0.60 | 0.44 | 0.60 | -0.13 | -0.03 | 0.04 | 1.65 | 1.58 | 1.63 | -0.04 | 0.10 | -0.01 | 1.063 | 0.761 | 77.16 | 12.2 |
| 10.1 | 0.62 | 0.46 | 0.63 | -0.10 | -0.02 | 0.05 | 1.61 | 1.59 | 1.62 | -0.04 | 0.06 | -0.03 | 1.067 | 0.753 | 77.12 | 11.9 |
| 10.2 | 0.64 | 0.44 | 0.62 | -0.11 | 0.01 | 0.08 | 1.62 | 1.57 | 1.62 | -0.03 | 0.05 | -0.04 | 1.065 | 0.754 | 77.94 | 12.0 |
| 10.3 | 0.60 | 0.45 | 0.58 | -0.11 | 0.01 | 0.11 | 1.62 | 1.53 | 1.59 | -0.07 | 0.08 | -0.02 | 1.052 | 0.750 | 78.29 | 12.0 |
| 10.4 | 0.58 | 0.46 | 0.60 | -0.08 | -0.02 | 0.11 | 1.57 | 1.50 | 1.54 | -0.06 | 0.06 | 0.02 | 1.043 | 0.735 | 77.52 | 11.6 |
| 10.5 | 0.61 | 0.48 | 0.62 | -0.07 | 0.02 | 0.09 | 1.51 | 1.47 | 1.52 | -0.06 | 0.05 | 0.05 | 1.043 | 0.719 | 76.49 | 11.2 |
| 10.6 | 0.66 | 0.50 | 0.63 | -0.07 | 0.01 | 0.06 | 1.51 | 1.44 | 1.50 | -0.05 | 0.10 | 0.05 | 1.049 | 0.708 | 76.08 | 10.8 |
| 10.7 | 0.66 | 0.53 | 0.64 | -0.07 | -0.03 | 0.06 | 1.54 | 1.43 | 1.51 | -0.05 | 0.10 | 0.03 | 1.055 | 0.708 | 76.78 | 10.7 |
| 10.8 | 0.63 | 0.56 | 0.61 | -0.07 | -0.04 | 0.07 | 1.54 | 1.44 | 1.47 | -0.06 | 0.09 | 0.04 | 1.049 | 0.708 | 77.49 | 10.8 |
| 10.9 | 0.59 | 0.54 | 0.65 | -0.06 | -0.06 | 0.07 | 1.51 | 1.46 | 1.43 | -0.07 | 0.07 | 0.06 | 1.043 | 0.704 | 77.75 | 10.7 |
| 11.0 | 0.58 | 0.52 | 0.67 | -0.06 | -0.05 | 0.04 | 1.45 | 1.43 | 1.45 | -0.08 | 0.04 | 0.07 | 1.037 | 0.697 | 77.66 | 10.5 |
| 11.1 | 0.60 | 0.52 | 0.66 | -0.02 | -0.05 | 0.03 | 1.40 | 1.40 | 1.43 | -0.08 | 0.05 | 0.06 | 1.031 | 0.685 | 77.04 | 10.2 |
| 11.2 | 0.66 | 0.53 | 0.65 | -0.01 | -0.06 | 0.01 | 1.38 | 1.38 | 1.42 | -0.04 | 0.01 | 0.06 | 1.035 | 0.674 | 76.57 | 10.0 |
| 11.5 | 0.65 | 0.57 | 0.68 | 0.00 | -0.01 | 0.00 | 1.35 | 1.30 | 1.36 | -0.07 | 0.05 | 0.06 | 1.029 | 0.649 | 75.70 | 9.3 |
| 12.0 | 0.66 | 0.62 | 0.73 | 0.02 | -0.05 | 0.00 | 1.30 | 1.25 | 1.35 | -0.04 | 0.00 | 0.06 | 1.033 | 0.629 | 76.52 | 8.8 |
| 12.5 | 0.67 | 0.60 | 0.66 | 0.00 | -0.06 | 0.02 | 1.26 | 1.22 | 1.31 | -0.03 | 0.02 | 0.05 | 1.015 | 0.623 | 78.91 | 8.7 |
| 13.0 | 0.68 | 0.60 | 0.62 | -0.04 | 0.00 | 0.00 | 1.22 | 1.23 | 1.23 | -0.02 | 0.00 | 0.05 | 1.003 | 0.610 | 80.43 | 8.5 |
| 13.5 | 0.67 | 0.60 | 0.69 | -0.03 | -0.03 | 0.01 | 1.13 | 1.08 | 1.16 | -0.04 | -0.02 | -0.01 | 0.989 | 0.569 | 77.82 | 7.6 |
| 14.0 | 0.65 | 0.60 | 0.68 | 0.01 | -0.01 | -0.02 | 1.10 | 1.03 | 1.09 | -0.04 | 0.05 | 0.03 | 0.975 | 0.552 | 78.29 | 7.3 |
| 14.5 | 0.71 | 0.69 | 0.73 | 0.03 | -0.01 | 0.01 | 1.00 | 0.96 | 1.06 | -0.02 | 0.01 | 0.04 | 0.985 | 0.510 | 75.00 | 6.2 |
| 15.0 | 0.78 | 0.75 | 0.72 | 0.02 | -0.01 | -0.04 | 0.97 | 0.94 | 1.05 | -0.03 | 0.00 | 0.05 | 0.998 | 0.495 | 75.19 | 5.8 |
| 15.5 | 0.79 | 0.77 | 0.73 | 0.02 | -0.01 | -0.06 | 0.94 | 0.91 | 0.95 | -0.01 | 0.01 | 0.01 | 0.991 | 0.471 | 74.04 | 5.3 |
| 16.0 | 0.81 | 0.78 | 0.77 | 0.01 | -0.03 | -0.02 | 0.97 | 0.95 | 0.96 | -0.02 | -0.01 | -0.02 | 1.007 | 0.478 | 77.48 | 5.4 |
| 16.5 | 0.80 | 0.77 | 0.77 | 0.03 | -0.01 | -0.03 | 0.95 | 0.92 | 0.96 | 0.01 | -0.01 | -0.04 | 1.000 | 0.471 | 78.70 | 5.3 |
| 17.0 | 0.83 | 0.81 | 0.79 | 0.02 | 0.00 | 0.00 | 0.93 | 0.87 | 0.88 | 0.03 | -0.01 | -0.01 | 1.005 | 0.446 | 76.77 | 4.7 |
| 17.5 | 0.81 | 0.80 | 0.81 | -0.01 | 0.00 | -0.01 | 0.94 | 0.88 | 0.94 | 0.02 | -0.01 | -0.01 | 1.007 | 0.457 | 81.07 | 4.9 |
| 18.0 | 0.80 | 0.80 | 0.81 | -0.02 | 0.00 | -0.01 | 0.87 | 0.86 | 0.86 | 0.02 | 0.00 | 0.00 | 0.994 | 0.433 | 79.08 | 4.5 |
| 18.5 | 0.85 | 0.83 | 0.85 | -0.01 | -0.01 | -0.03 | 0.88 | 0.84 | 0.84 | 0.01 | 0.00 | -0.02 | 1.010 | 0.421 | 78.99 | 4.2 |
| 19.0 | 0.89 | 0.85 | 0.88 | -0.01 | -0.03 | 0.00 | 0.88 | 0.83 | 0.84 | 0.00 | -0.03 | -0.03 | 1.023 | 0.415 | 79.99 | 4.1 |
| 19.5 | 0.94 | 0.90 | 0.92 | -0.03 | 0.00 | 0.03 | 0.91 | 0.85 | 0.85 | 0.01 | -0.02 | -0.03 | 1.046 | 0.416 | 82.16 | 4.0 |
| 20.0 | 0.97 | 0.95 | 0.99 | -0.02 | 0.01 | 0.02 | 0.99 | 0.91 | 0.94 | -0.01 | -0.01 | -0.01 | 1.079 | 0.439 | 88.89 | 4.4 |
| 20.5 | 0.90 | 0.99 | 0.98 | -0.02 | 0.03 | 0.02 | 1.11 | 1.01 | 1.05 | -0.05 | 0.01 | 0.03 | 1.090 | 0.483 | 100.38 | 5.3 |
| 21.0 | 0.79 | 0.90 | 0.88 | 0.05 | -0.02 | -0.04 | 1.10 | 1.09 | 1.05 | -0.03 | -0.01 | 0.01 | 1.057 | 0.511 | 108.80 | 5.9 |
| 21.5 | 0.74 | 0.78 | 0.76 | 0.03 | -0.06 | 0.00 | 1.12 | 1.06 | 1.10 | 0.00 | 0.00 | -0.01 | 1.023 | 0.535 | 116.63 | 6.6 |
| 22.0 | 0.72 | 0.80 | 0.78 | 0.01 | 0.00 | -0.01 | 1.10 | 1.11 | 1.12 | 0.02 | 0.00 | -0.04 | 1.029 | 0.541 | 120.62 | 6.7 |
| 22.5 | 0.72 | 0.75 | 0.72 | 0.03 | -0.01 | -0.02 | 1.15 | 1.21 | 1.14 | 0.03 | 0.00 | -0.02 | 1.026 | 0.568 | 129.46 | 7.3 |
| 23.0 | 0.55 | 0.50 | 0.63 | -0.01 | 0.00 | 0.06 | 1.21 | 1.21 | 1.23 | 0.07 | -0.02 | 0.00 | 0.975 | 0.624 | 145.52 | 9.1 |
| 23.5 | 0.39 | 0.45 | 0.46 | 0.01 | -0.01 | 0.03 | 1.11 | 1.21 | 1.20 | 0.03 | -0.02 | 0.02 | 0.918 | 0.641 | 152.57 | 10.2 |

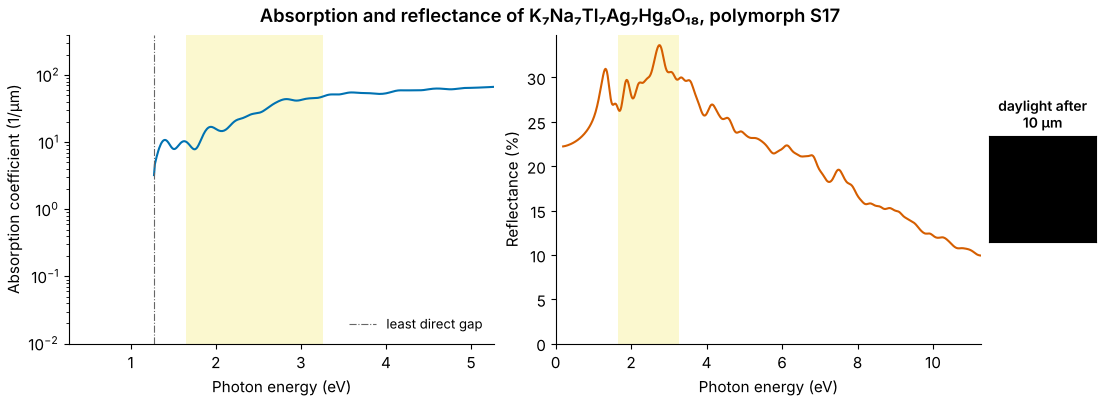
The absorption coefficient of the mean permittivity (left), and the reflectance face on as a mean over polarisations, smoothed by 0.05 eV (middle), moved up by 0.31 eV to HSE06's gap. Yellow marks the visible range. The square is the colour of daylight after 10 µm of the crystal, with no loss to reflection.

Daylight that has passed 10 µm of the crystal has the CIELAB coordinates L* 0, a* 0, b* 0, which is black. With no shift it has L* 0, a* 0, b* 0, which is black. Daylight and the eye are the CIE's standards, D65 and the observer of 1931.

These are the most prominent peaks of the mean ε₂ between bands below 11 eV, after smoothing by 0.1 eV. The shares are those of the transitions within 0.25 eV of each, by the shells on which they start and end.

| Energy (eV) | ε₂ | Largest shares |
| --- | --- | --- |
| 2.76 | 8.06 | O p → O p 19% and O p → Hg p 10% |

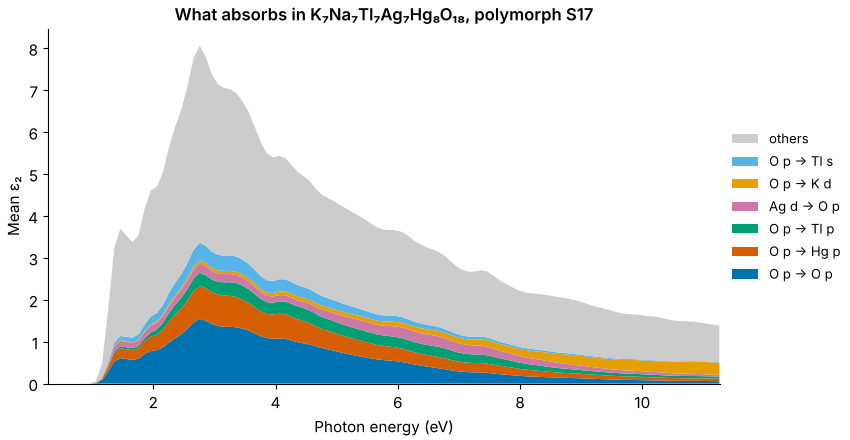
The mean ε₂, moved up by 0.31 eV to HSE06's gap, smoothed by 0.1 eV and split by the shells on which its transitions start and end. The shares are those at the coarser mesh's points, by the states' weights in the atoms' spheres.

#### Energy loss and films

A fast electron loses energy in proportion to −Im(1/ε), which peaks at a plasmon, where ε₁ passes through zero. A peak at which ε₁ stays far from zero comes from transitions between bands, and the main plasmon can lie above the range shown. Local fields, which are left out, move such peaks, and transitions above 30 eV count here only by their static part. The curve is highest near the end of its range, and isn't reliable there, since local fields can damp such a rise strongly and the calculated bands are running out.

A free-standing film of thickness d passes the share |(1 − r²) e^(iδ) / (1 − r² e^(2iδ))|² of the light, with r = (√ε − 1)/(√ε + 1) and δ = 2π √ε d/λ. The table gives it in %, for the mean permittivity.

| Wavelength (nm) | 50 nm | 200 nm | 1000 nm |
| --- | --- | --- | --- |
| 193 | 2.4 | 0.0 | 0.0 |
| 248 | 3.7 | 0.0 | 0.0 |
| 355 | 5.2 | 0.0 | 0.0 |
| 405 | 7.0 | 0.0 | 0.0 |
| 486 | 12.2 | 0.2 | 0.0 |
| 589 | 20.5 | 2.7 | 0.0 |
| 656 | 18.8 | 2.5 | 0.0 |
| 1064 | 40.6 | 52.1 | 75.9 |
| 1550 | 66.3 | 55.0 | 55.3 |
| 2500 | 84.5 | 40.2 | 55.9 |

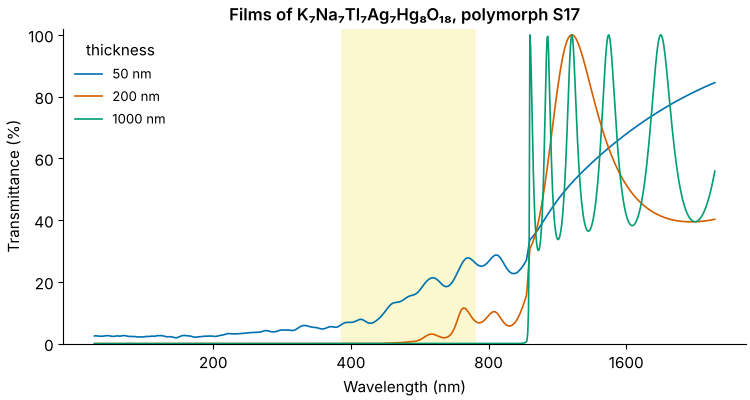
The transmittance of free-standing films of fine grains, with their interference fringes, moved up by 0.31 eV to HSE06's gap. Yellow marks the visible range.

#### Refractive index

Under the gap the principal indices are the roots of the tensor's eigenvalues, and the birefringence is the greatest less the least. The lattice's part, which lowers the index in the infrared, is left out.

| Wavelength (nm) | Least | Middle | Greatest | Mean | Birefringence |
| --- | --- | --- | --- | --- | --- |
| 1064 | 3.049 | 3.326 | 3.390 | 3.255 | 0.341 |
| 1550 | 2.845 | 2.921 | 2.958 | 2.908 | 0.114 |
| 2500 | 2.775 | 2.823 | 2.863 | 2.820 | 0.088 |
| 5000 | 2.746 | 2.786 | 2.827 | 2.786 | 0.080 |

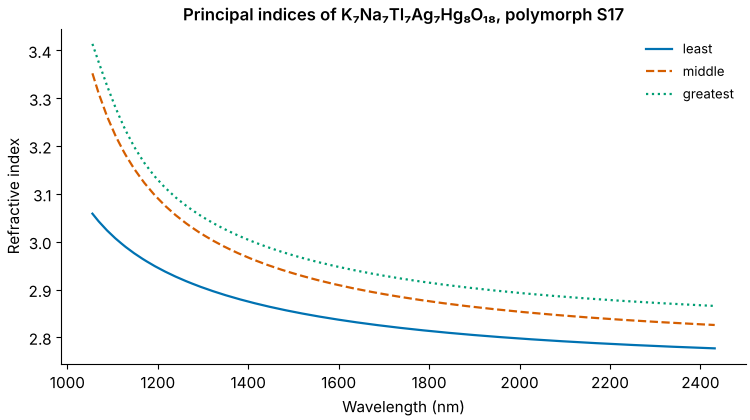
The three principal refractive indices where the crystal doesn't absorb by direct transitions, moved up by 0.31 eV to HSE06's gap. The lattice's part is left out.

Up to 0.96 eV the mean permittivity fits Sellmeier's form n² = 5.2994 + 2.4107 λ²/(λ² − 0.57021), with λ in µm, and misses by 1.8e-03 as a root mean square. From it come the group index, n − λ dn/dλ, and the dispersion of the group velocity, λ³/(2πc²) d²n/dλ². The lattice's part, which turns the dispersion negative in the infrared, is left out.

| Wavelength (nm) | Index | Group index | Dispersion (fs²/mm) |
| --- | --- | --- | --- |
| 1550 | 2.909 | 3.247 | 3832 |
| 2500 | 2.820 | 2.914 | 1408 |

#### Excitons

The gap is indirect, so this is the exciton between the two band edges, and not the one that light makes directly. The band structure's run gave the edges' curvatures along x, y and z, as inverse masses in units of the free electron's: 0.703, 0.367, 0.824 for holes and -0.031, 0.273, 1.318 for electrons. Their means are 0.631 and 0.520, so the reduced mass is μ = 1/(0.631 + 0.520) = 0.869. With the electronic permittivity ε = 7.71, the hydrogen model binds an exciton by 13.606 eV × μ/ε² = 199 meV, at a radius of 0.529 Å × ε/μ = 4.7 Å. That radius is under 8 Å, the least at which the model is trusted here, so the number only says that the exciton is tightly bound.

#### As a solar absorber

A film of thickness d with a mirror behind it absorbs the share 1 − exp(−2αd) of each energy in the standard spectrum AM1.5G (ASTM G173, 1000 W/m²), which gives its short-circuit current J. Its dark current is taken as the emission of a perfect absorber with its gap of 1.2392 eV, without spin–orbit coupling, at 300 K: J₀ = 2πq (kT)³ (x² + 2x + 2) exp(−x)/(h³c²) = 9.97e-16 mA/cm², with q the electron's charge and x the gap over kT. So a weak edge lowers the current, and isn't allowed to raise the open-circuit voltage, V = kT ln(J/J₀ + 1)/q. The efficiency is the greatest power on the diode's curve, J × V × the fill factor, over the sunlight's. All the sunlight above the gap would give 38.1 mA/cm² and 33.1%, which is Shockley and Queisser's limit. Defects, reflection and transport are left out.

| Thickness (nm) | J (mA/cm²) | Share of the light above the gap (%) | V (V) | Fill factor | Efficiency (%) |
| --- | --- | --- | --- | --- | --- |
| 50 | 26.96 | 71 | 0.978 | 0.880 | 23.2 |
| 100 | 33.07 | 87 | 0.983 | 0.881 | 28.6 |
| 200 | 35.95 | 94 | 0.986 | 0.881 | 31.2 |
| 500 | 36.55 | 96 | 0.986 | 0.881 | 31.7 |
| 1000 | 36.57 | 96 | 0.986 | 0.881 | 31.7 |
| 2000 | 36.57 | 96 | 0.986 | 0.881 | 31.7 |
| 5000 | 36.57 | 96 | 0.986 | 0.881 | 31.7 |

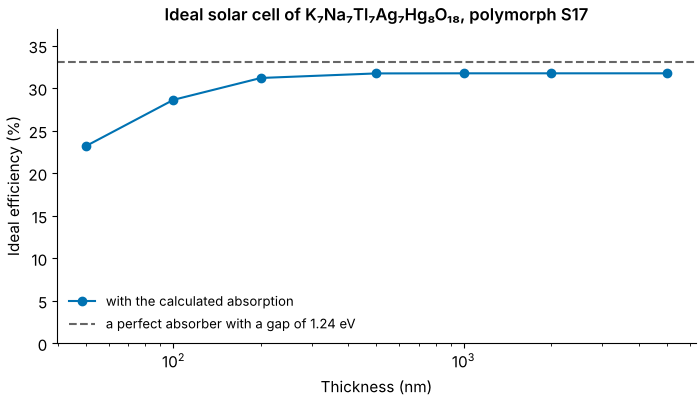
An ideal solar cell's efficiency against the film's thickness, with two passes of the light and a perfect absorber's dark current.

#### Error bars

Each value was found again from the coarser mesh's spectrum, and with the gap raised by its own error bar. Its error bar is the root of the sum of the two changes' squares. That covers the sampling of the Brillouin zone alone. The last column has each value with r²SCAN+rVV10's own gap, and so shows how much it hangs on the functional. Neither covers excitons, local fields or the lattice's motion.

|  | Finer mesh | Coarser mesh | Gap raised by its error bar | ± | With no shift |
| --- | --- | --- | --- | --- | --- |
| Mean electronic permittivity after the shift | 7.707 | 7.128 | 7.679 | 0.580 | 8.475 |
| Least principal permittivity | 7.494 | 6.604 | 7.468 | 0.890 | 8.189 |
| Greatest principal permittivity | 7.928 | 7.824 | 7.899 | 0.109 | 8.739 |
| Mean index at 1064 nm | 3.2549 | 3.0216 | 3.2259 | 0.2352 | – |
| Birefringence at 1064 nm without local fields | 0.3414 | 0.6411 | 0.3217 | 0.3003 | – |
| Energy at which absorption first reaches 1 per µm (eV) | 1.275 | 1.275 | 1.288 | 0.013 | 0.965 |
| Absorption 0.5 eV above the least direct gap (1/µm) | 8.16 | 12.24 | 8.22 | 4.08 | 6.59 |
| Absorption 1 eV above the least direct gap (1/µm) | 22.07 | 16.43 | 22.21 | 5.64 | 18.86 |
| Ideal solar efficiency of a 500 nm film (%) | 31.74 | 31.58 | 31.78 | 0.16 | 29.53 |
| Ideal solar efficiency of a 2 µm film (%) | 31.75 | 31.75 | 31.80 | 0.05 | 29.64 |
| Solar limit of a perfect absorber with the same gap (%) | 33.11 | 33.11 | 33.02 | 0.09 | 30.61 |
| Reflectance at 589 nm (%) | 27.92 | 23.01 | 27.63 | 4.92 | 30.20 |

The error bar of HSE06's gaps is the 0.0132 eV between its two meshes, and covers the mesh alone.

#### Limits

The shift rests on HSE06. Another hybrid can give another gap, which the error bars don't cover.

The exciton's radius is too small for the hydrogen model, so its binding is only a rough size.

Local fields differ between the axes, so they can change the birefringence by far more than its error bar here. A self-consistent response to a field includes them, and this spectrum doesn't.

Gaussians at a few k-points give the absorption just above the edge as separate bumps, and what they spill under the least direct gap is cut from ε₂ but kept in ε₁. So the onset and any thin film's efficiency are rough.



```

mean index at 1064 nm: 3.287, not 3.255 (1% more)
local fields are still left out, and the other values, tables and pictures keep the first bands
wall time: 1233 s on 16 CPU cores (AMD EPYC)
```

Further known sources of error: the mesh of k-points or wave vectors; the limited number of empty bands.

## Carrier masses of K7Na7Tl7Ag7Hg8O18 (S17)

The bands are VASP's, in r²SCAN, with a Hubbard U where the polymorph has one.

The values are those of state S17, which stands for the polymorph.

### The bands

The cell, in Å, is the one relaxed in r²SCAN+rVV10, with 54 atoms. Tensors below are in its Cartesian frame, directions in square brackets are the nearest short multiples of its vectors, within 8°, and k-points are fractions of its reciprocal vectors.

```
    8.9140     0.0344    -0.0213
    1.7685    10.9024    -0.0026
    1.4402     3.2202    10.6477
```

The density was found in r²SCAN without spin–orbit coupling, in VASP, with plane waves to 500 eV on a 3×3×3 mesh. rVV10, which serves the forces, is left out.

VASP printed these iterations, with the energy, its change and the residuals:

```
       N       E                     dE             d eps       ncg     rms          rms(c)
DAV:   1    -0.113656163059E+04   -0.11366E+04   -0.11124E+01 13232   0.157E+01    0.406E+00
DAV:   2    -0.113639230837E+04    0.16932E+00   -0.10853E+00 17640   0.583E+00    0.209E+00
DAV:   3    -0.113638676592E+04    0.55424E-02   -0.16549E-01 16584   0.216E+00    0.114E+00
DAV:   4    -0.113638454139E+04    0.22245E-02   -0.27910E-02 16016   0.933E-01    0.421E-01
DAV:   5    -0.113638371051E+04    0.83088E-03   -0.43184E-03 16264   0.372E-01    0.182E-01
DAV:   6    -0.113638371796E+04   -0.74510E-05   -0.10119E-03 11032   0.146E-01    0.125E-01
DAV:   7    -0.113638360027E+04    0.11769E-03   -0.15259E-04  6592   0.800E-02    0.367E-02
DAV:   8    -0.113638355084E+04    0.49437E-04   -0.98418E-05  6304   0.655E-02    0.970E-03
DAV:   9    -0.113638355973E+04   -0.88896E-05   -0.53141E-05  6040   0.445E-02
   1 F= -.11363836E+04 E0= -.11363836E+04  d E =-.716359E-96
```

Transport needs the bands' slopes within a few kT of each edge, which a uniform mesh smooths over where a valley is narrow. So the levels were found on a 6×4×4 mesh, and its spacing was then halved, up to three times, wherever a band bends sharply near an edge. That gave 106 distinct k-points, 52 of them on the uniform mesh. 9 valence and 8 conduction bands come within 1.2 eV of the edges, and BoltzTraP2 fitted each by a Fourier series that reaches 97 Å in real space. The density, the levels and the fit took 13355 s on 16 CPUs (AMD EPYC).

These are the levels in eV that VASP returned at those k-points, beginning with the nearest to either edge. V1 is the highest valence level and C1 the lowest conduction level.

| k | V3 | V2 | V1 | C1 | C2 | C3 |
| --- | --- | --- | --- | --- | --- | --- |
| (0, 0.5, 0.5) | 2.5702 | 2.8616 | 3.1846 | 4.1619 | 4.2381 | 4.6963 |
| (0.083, 0.5, 0.5) | 2.5676 | 2.8658 | 3.1719 | 4.1766 | 4.2641 | 4.6931 |
| (0.083, 0.5, −0.375) | 2.5831 | 2.8295 | 3.1704 | 4.1945 | 4.2657 | 4.6658 |
| (0, 0.375, 0.5) | 2.5698 | 2.8620 | 3.1688 | 4.1579 | 4.2408 | 4.6931 |
| (0, 0.5, 0.375) | 2.5808 | 2.8475 | 3.1673 | 4.1728 | 4.2374 | 4.6769 |
| (0.417, −0.125, 0.5) | 2.5053 | 2.7617 | 3.0607 | 4.1200 | 4.4177 | 4.7852 |
| (0.083, −0.375, 0.5) | 2.5620 | 2.8631 | 3.1597 | 4.1610 | 4.2597 | 4.6793 |
| (0.083, −0.375, −0.375) | 2.5712 | 2.8187 | 3.1590 | 4.1865 | 4.2765 | 4.6732 |
| (0.333, −0.25, 0.5) | 2.5054 | 2.8314 | 3.0783 | 4.1239 | 4.4290 | 4.7693 |
| (0.333, 0, 0.5) | 2.5476 | 2.7784 | 3.0525 | 4.1246 | 4.3901 | 4.7051 |
| (0.083, −0.125, 0.5) | 2.5986 | 2.8701 | 3.1024 | 4.1250 | 4.2464 | 4.6933 |
| (0.083, 0.375, 0.5) | 2.5657 | 2.8686 | 3.1546 | 4.1803 | 4.2674 | 4.7091 |
| (0.417, 0, 0.5) | 2.5244 | 2.7360 | 3.0540 | 4.1273 | 4.4013 | 4.7435 |
| (0.167, 0, 0.5) | 2.5915 | 2.8738 | 3.0645 | 4.1274 | 4.2938 | 4.6749 |
| (0, 0.125, −0.375) | 2.6059 | 2.8726 | 3.0900 | 4.1274 | 4.2308 | 4.6982 |
| (0, 0.375, −0.375) | 2.5858 | 2.8541 | 3.1527 | 4.1578 | 4.2312 | 4.6656 |
| (0.5, 0, 0.5) | 2.5156 | 2.7207 | 3.0548 | 4.1286 | 4.4034 | 4.7697 |
| (0.5, 0.125, 0.5) | 2.5188 | 2.7291 | 3.0640 | 4.1289 | 4.4159 | 4.7649 |
| (0, 0.375, 0.375) | 2.5662 | 2.8413 | 3.1517 | 4.1773 | 4.2537 | 4.7076 |
| (0, 0.25, −0.25) | 2.6145 | 2.8375 | 3.0860 | 4.1313 | 4.2447 | 4.6773 |
| (0.167, −0.25, 0.5) | 2.5585 | 2.8622 | 3.1096 | 4.1316 | 4.3291 | 4.6861 |
| (0.083, 0.375, −0.375) | 2.5785 | 2.8396 | 3.1486 | 4.1900 | 4.2570 | 4.6755 |
| (0.167, −0.25, 0.25) | 2.5877 | 2.8712 | 3.0474 | 4.1341 | 4.2983 | 4.6743 |
| (0.167, 0.5, 0.5) | 2.5722 | 2.8718 | 3.1465 | 4.1868 | 4.3345 | 4.7057 |
| (0, 0.25, −0.375) | 2.6004 | 2.8642 | 3.1196 | 4.1344 | 4.2341 | 4.6816 |
| (0.5, 0.25, 0.5) | 2.5595 | 2.7484 | 3.0829 | 4.1356 | 4.4398 | 4.7636 |
| (0.083, −0.25, 0.5) | 2.5837 | 2.8617 | 3.1318 | 4.1364 | 4.2589 | 4.6876 |
| (0.417, −0.125, 0.375) | 2.4997 | 2.7640 | 3.0350 | 4.1375 | 4.3914 | 4.7857 |
| (0.083, 0, 0.5) | 2.5998 | 2.8849 | 3.0819 | 4.1408 | 4.2261 | 4.6813 |
| (0, 0, 0.25) | 2.6023 | 2.8214 | 3.0635 | 4.1447 | 4.2782 | 4.7349 |
| (0.333, 0.125, 0.5) | 2.5761 | 2.7664 | 3.0651 | 4.1461 | 4.3850 | 4.6947 |
| (0, 0.25, 0.5) | 2.5860 | 2.8672 | 3.1338 | 4.1531 | 4.2309 | 4.6931 |
| (0, 0, 0.375) | 2.6024 | 2.8668 | 3.0801 | 4.1474 | 4.2241 | 4.7072 |
| (0, 0.25, 0) | 2.6262 | 2.7649 | 3.0595 | 4.1486 | 4.2814 | 4.6505 |
| (0, 0, 0.125) | 2.5986 | 2.7686 | 3.0525 | 4.1489 | 4.3161 | 4.7103 |
| (0.5, 0.125, −0.375) | 2.5196 | 2.7260 | 3.0327 | 4.1491 | 4.3827 | 4.8030 |
| (0, 0.125, 0) | 2.6093 | 2.7521 | 3.0512 | 4.1492 | 4.3155 | 4.6882 |
| (0.417, 0.25, 0.5) | 2.6107 | 2.7265 | 3.0871 | 4.1494 | 4.4269 | 4.7421 |
| (0, 0, 0) | 2.5904 | 2.7405 | 3.0489 | 4.1513 | 4.3298 | 4.6962 |
| (0.417, 0, 0.375) | 2.5154 | 2.7429 | 3.0237 | 4.1522 | 4.3768 | 4.7367 |
| (0.083, −0.25, −0.375) | 2.5634 | 2.8096 | 3.1283 | 4.1766 | 4.2754 | 4.6886 |
| (0, 0.5, 0.25) | 2.5993 | 2.8141 | 3.1272 | 4.1824 | 4.2352 | 4.6256 |
| (0.25, 0.125, 0.5) | 2.5841 | 2.8341 | 3.0628 | 4.1547 | 4.3414 | 4.6843 |
| (0, 0.125, 0.5) | 2.5981 | 2.8782 | 3.1021 | 4.1548 | 4.2039 | 4.6887 |
| (0.5, 0, 0.375) | 2.5140 | 2.7203 | 3.0177 | 4.1549 | 4.3709 | 4.7698 |
| (0.333, −0.25, 0.25) | 2.5090 | 2.8250 | 3.0030 | 4.1568 | 4.3421 | 4.7958 |
| (0.083, 0, 0.125) | 2.6002 | 2.8097 | 3.0381 | 4.1595 | 4.3122 | 4.7236 |
| (0.167, 0.5, −0.25) | 2.5888 | 2.7976 | 3.1197 | 4.2249 | 4.3067 | 4.6650 |
| (0, 0, 0.5) | 2.6017 | 2.8843 | 3.0897 | 4.1614 | 4.1847 | 4.6838 |
| (0, 0.25, 0.375) | 2.5724 | 2.8395 | 3.1193 | 4.1859 | 4.2460 | 4.7268 |
| (0.5, 0.5, 0.5) | 2.7041 | 2.7642 | 3.0987 | 4.1617 | 4.4570 | 4.8214 |
| (0.417, 0.375, 0.5) | 2.6807 | 2.7484 | 3.1011 | 4.1631 | 4.4429 | 4.7911 |
| (0.083, 0.25, 0.5) | 2.5791 | 2.8787 | 3.1164 | 4.1867 | 4.2395 | 4.7068 |
| (0.167, 0, 0.25) | 2.5976 | 2.8886 | 3.0047 | 4.1645 | 4.3051 | 4.7528 |
| (0.333, 0.25, 0.5) | 2.6085 | 2.7732 | 3.0894 | 4.1660 | 4.3968 | 4.7333 |
| (0, 0.125, 0.125) | 2.5852 | 2.7491 | 3.0595 | 4.1671 | 4.3166 | 4.7040 |
| (0.083, 0, 0) | 2.5922 | 2.7471 | 3.0362 | 4.1679 | 4.3235 | 4.7032 |
| (0.417, 0.25, −0.375) | 2.6048 | 2.7155 | 3.0602 | 4.1688 | 4.3875 | 4.7727 |
| (0.083, −0.125, −0.375) | 2.5875 | 2.8170 | 3.0967 | 4.1695 | 4.2540 | 4.6969 |
| (0.083, 0, −0.375) | 2.5982 | 2.8413 | 3.0742 | 4.1700 | 4.2279 | 4.6887 |
| (0.333, 0.5, 0.5) | 2.6236 | 2.8415 | 3.1094 | 4.1751 | 4.4302 | 4.7833 |
| (0.333, 0.125, 0.375) | 2.5755 | 2.7841 | 3.0352 | 4.1720 | 4.3716 | 4.6980 |
| (0.333, 0.375, 0.5) | 2.6370 | 2.8036 | 3.1082 | 4.1787 | 4.4155 | 4.7989 |
| (0.083, 0.125, 0) | 2.6052 | 2.7484 | 3.0166 | 4.1737 | 4.3082 | 4.7166 |
| (0.083, 0.25, −0.375) | 2.5924 | 2.8535 | 3.1062 | 4.1818 | 4.2375 | 4.6904 |
| (0.083, 0.125, −0.375) | 2.5993 | 2.8591 | 3.0742 | 4.1770 | 4.2192 | 4.6894 |
| (0.25, 0.125, 0.375) | 2.5862 | 2.8574 | 3.0331 | 4.1774 | 4.3400 | 4.7001 |
| (0.167, −0.25, 0) | 2.5953 | 2.7745 | 3.0576 | 4.1788 | 4.2928 | 4.6708 |
| (0.083, 0.125, 0.5) | 2.5924 | 2.8894 | 3.0850 | 4.1800 | 4.2097 | 4.6879 |
| (0, 0.125, 0.375) | 2.5916 | 2.8502 | 3.0918 | 4.1809 | 4.2234 | 4.7202 |
| (0.25, 0.25, 0.5) | 2.5885 | 2.8379 | 3.0910 | 4.1824 | 4.3486 | 4.7364 |
| (0.167, 0.25, 0.5) | 2.5782 | 2.8756 | 3.0984 | 4.1936 | 4.2893 | 4.7309 |
| (0.333, 0.5, 0.25) | 2.5894 | 2.8601 | 3.0184 | 4.1826 | 4.3639 | 4.7470 |
| (0, 0.5, 0) | 2.6214 | 2.7684 | 3.0735 | 4.1832 | 4.2101 | 4.5535 |
| (0.5, 0.25, −0.25) | 2.5546 | 2.7301 | 2.9954 | 4.1833 | 4.3326 | 4.8159 |
| (0.333, 0.25, 0.375) | 2.6161 | 2.8013 | 3.0550 | 4.1837 | 4.3875 | 4.7302 |
| (0.167, −0.25, −0.25) | 2.5931 | 2.7398 | 3.0970 | 4.2082 | 4.3283 | 4.6861 |
| (0.417, 0.375, −0.375) | 2.6764 | 2.7199 | 3.0836 | 4.1848 | 4.4035 | 4.8118 |
| (0, 0.25, 0.25) | 2.5685 | 2.7896 | 3.0948 | 4.1898 | 4.2837 | 4.7194 |
| (0.333, 0.25, −0.375) | 2.6104 | 2.7535 | 3.0628 | 4.1868 | 4.3602 | 4.7505 |
| (0.333, 0.375, −0.375) | 2.6377 | 2.7706 | 3.0938 | 4.2042 | 4.3796 | 4.7927 |
| (0.083, 0.125, 0.125) | 2.5825 | 2.7967 | 3.0239 | 4.1892 | 4.3064 | 4.7337 |
| (0.167, 0.5, 0) | 2.5975 | 2.8125 | 3.0245 | 4.1905 | 4.2748 | 4.6145 |
| (0.167, 0.5, 0.25) | 2.5753 | 2.8878 | 3.0433 | 4.1932 | 4.3030 | 4.6461 |
| (0.167, 0, −0.25) | 2.5817 | 2.7558 | 3.0249 | 4.1943 | 4.2895 | 4.7017 |
| (0.333, 0.5, 0) | 2.5990 | 2.8047 | 2.9727 | 4.1980 | 4.2876 | 4.7407 |
| (0.5, 0.5, 0.25) | 2.6823 | 2.7512 | 3.0313 | 4.1995 | 4.3596 | 4.8062 |
| (0.25, 0.25, 0.375) | 2.5922 | 2.8674 | 3.0541 | 4.1996 | 4.3484 | 4.7508 |
| (0.333, 0, 0.25) | 2.5471 | 2.7994 | 2.9520 | 4.2000 | 4.3218 | 4.7501 |
| (0.5, 0.25, 0.25) | 2.6508 | 2.7451 | 2.9716 | 4.2006 | 4.3561 | 4.7048 |
| (0.333, 0, −0.25) | 2.5479 | 2.7297 | 2.9431 | 4.2016 | 4.3075 | 4.7877 |
| (0.167, 0, 0) | 2.5979 | 2.7476 | 2.9953 | 4.2039 | 4.3064 | 4.7336 |
| (0.5, 0.5, 0) | 2.6527 | 2.7371 | 2.9653 | 4.2042 | 4.2736 | 4.8003 |
| (0.333, 0.25, 0) | 2.6533 | 2.7589 | 2.8802 | 4.2055 | 4.2923 | 4.7798 |
| (0.5, 0.25, 0) | 2.6190 | 2.7007 | 2.8999 | 4.2055 | 4.2809 | 4.7732 |
| (0.167, 0.25, 0) | 2.6316 | 2.7872 | 2.9601 | 4.2073 | 4.2770 | 4.7577 |
| (0.5, 0, 0.25) | 2.5156 | 2.7165 | 2.9295 | 4.2082 | 4.3070 | 4.7685 |
| (0.333, −0.25, 0) | 2.5628 | 2.7473 | 2.9675 | 4.2094 | 4.2749 | 4.7970 |
| (0.333, −0.25, −0.25) | 2.6088 | 2.7543 | 3.0186 | 4.2106 | 4.3433 | 4.7392 |
| (0.333, 0.25, −0.25) | 2.6231 | 2.7391 | 2.9956 | 4.2116 | 4.3101 | 4.7757 |
| (0.167, 0.25, −0.25) | 2.6068 | 2.8114 | 3.0355 | 4.2163 | 4.2605 | 4.7385 |
| (0.333, 0.25, 0.25) | 2.6336 | 2.8226 | 2.9730 | 4.2169 | 4.3450 | 4.7404 |
| (0.333, 0.5, −0.25) | 2.6357 | 2.7801 | 3.0635 | 4.2317 | 4.3448 | 4.7531 |
| (0.5, 0, 0) | 2.6023 | 2.6659 | 2.7997 | 4.2238 | 4.2764 | 4.7940 |
| (0.333, 0, 0) | 2.6036 | 2.6998 | 2.8647 | 4.2358 | 4.2752 | 4.8041 |
| (0.167, 0.25, 0.25) | 2.5820 | 2.8983 | 2.9988 | 4.2483 | 4.2792 | 4.7796 |

BoltzTraP2 returned 3.1843 eV for the valence band's top and 4.0965 eV for the conduction band's bottom. Their difference is a gap of 0.912 eV, against 0.956 eV in the run that relaxed the cell, which had rVV10 and other settings. A semilocal gap is too narrow, and a hybrid functional widens it by mixing in exact exchange. In separate runs in our DFT code, the dielectric-dependent hybrid of r²SCAN made this state's gap 0.526 eV wider than r²SCAN did, so for transport the two sides were moved that much further apart. That matters only for carriers that heat excites across it, and leaves the masses as they are.

A series can swing between its points, so 40 further k-points beside the edges were calculated and kept out of the fit:

| k | V1 calculated | V1 fitted | C1 calculated | C1 fitted |
| --- | --- | --- | --- | --- |
| (−0.007, 0.257, 0.482) | 3.1362 | 3.1363 | 4.1554 | 4.1554 |
| (0.019, 0.211, 0.487) | 3.1189 | 3.1190 | 4.1647 | 4.1646 |
| (−0.047, 0.226, −0.452) | 3.1260 | 3.1256 | 4.1261 | 4.1254 |
| (0.038, 0.148, −0.412) | 3.0946 | 3.0947 | 4.1541 | 4.1564 |
| (−0.007, 0.257, −0.268) | 3.0929 | 3.0926 | 4.1303 | 4.1298 |
| (0.019, 0.211, −0.263) | 3.0781 | 3.0792 | 4.1329 | 4.1338 |
| (−0.047, 0.226, −0.202) | 3.0753 | 3.0704 | 4.1190 | 4.1203 |
| (0.038, 0.148, −0.162) | 3.0446 | 3.0471 | 4.1394 | 4.1408 |
| (−0.007, −0.493, 0.232) | 3.1230 | 3.1228 | 4.1834 | 4.1830 |
| (0.019, 0.461, 0.237) | 3.1147 | 3.1147 | 4.1819 | 4.1853 |
| (−0.047, 0.476, 0.298) | 3.1541 | 3.1533 | 4.1885 | 4.1913 |
| (0.038, 0.398, 0.338) | 3.1322 | 3.1324 | 4.1865 | 4.1853 |
| (−0.007, −0.493, 0.482) | 3.1843 | 3.1843 | 4.1624 | 4.1625 |
| (0.019, 0.461, 0.487) | 3.1813 | 3.1813 | 4.1634 | 4.1634 |
| (−0.047, 0.476, −0.452) | 3.1733 | 3.1732 | 4.1667 | 4.1655 |
| (0.038, 0.398, −0.412) | 3.1664 | 3.1664 | 4.1692 | 4.1704 |
| (0.159, 0.007, 0.482) | 3.0643 | 3.0642 | 4.1273 | 4.1270 |
| (0.185, −0.039, 0.487) | 3.0646 | 3.0641 | 4.1163 | 4.1153 |
| (0.12, −0.024, −0.452) | 3.0775 | 3.0775 | 4.1415 | 4.1428 |
| (0.205, −0.102, −0.412) | 3.0642 | 3.0655 | 4.1394 | 4.1436 |
| (0.159, −0.493, 0.482) | 3.1446 | 3.1444 | 4.1837 | 4.1836 |
| (0.185, 0.461, 0.487) | 3.1377 | 3.1359 | 4.1895 | 4.1910 |
| (0.12, 0.476, −0.452) | 3.1660 | 3.1663 | 4.1907 | 4.1911 |
| (0.205, 0.398, −0.412) | 3.1322 | 3.1310 | 4.2100 | 4.2102 |
| (0.159, −0.493, −0.268) | 3.1290 | 3.1293 | 4.2235 | 4.2233 |
| (0.185, 0.461, −0.263) | 3.1105 | 3.1100 | 4.2297 | 4.2291 |
| (0.12, 0.476, −0.202) | 3.1093 | 3.1083 | 4.2131 | 4.2093 |
| (0.205, 0.398, −0.162) | 3.0360 | 3.0344 | 4.2243 | 4.2223 |
| (0.326, 0.007, 0.482) | 3.0532 | 3.0527 | 4.1253 | 4.1253 |
| (0.352, −0.039, 0.487) | 3.0534 | 3.0530 | 4.1199 | 4.1202 |
| (0.286, −0.024, −0.452) | 3.0458 | 3.0471 | 4.1272 | 4.1290 |
| (0.371, −0.102, −0.412) | 3.0348 | 3.0358 | 4.1359 | 4.1390 |
| (0.326, −0.243, 0.482) | 3.0770 | 3.0765 | 4.1206 | 4.1200 |
| (0.352, −0.289, 0.487) | 3.0836 | 3.0837 | 4.1296 | 4.1288 |
| (0.286, −0.274, −0.452) | 3.0856 | 3.0880 | 4.1419 | 4.1444 |
| (0.371, −0.352, −0.412) | 3.0837 | 3.0858 | 4.1652 | 4.1675 |
| (0.493, 0.007, 0.482) | 3.0541 | 3.0541 | 4.1292 | 4.1292 |
| (−0.481, −0.039, 0.487) | 3.0555 | 3.0555 | 4.1295 | 4.1294 |
| (0.453, −0.024, −0.452) | 3.0472 | 3.0471 | 4.1319 | 4.1319 |
| (−0.462, −0.102, −0.412) | 3.0431 | 3.0433 | 4.1472 | 4.1479 |

Over all the bands, weighted by how near each level is to its edge, the root mean square miss is 1.5 meV. The series overshoots the calculated edges by 24 meV at most.

### Valleys and band edges

A valley is a minimum of a band's distance from the gap. Minima with a barrier of under 15 meV between them count as one valley, which is placed at a point of symmetry if it holds one, and its depth is that of its lowest point. These lie within 0.3 eV of their edge. Copies are those that symmetry makes, less any that are joined in that way, and more copies or bands hold more carriers at the same energy.

| Carriers | k | Depth (eV) | Copies | Bands |
| --- | --- | --- | --- | --- |
| holes | (0, 0.5, 0.5) | 0.000 | 1 | 1 |
| holes | (0.188, 0.333, 0.306) | 0.275 | 2 | 1 |
| electrons | (0.104, −0.139, 0.361) | 0.000 | 2 | 1 |
| electrons | (0, 0, 0.5) | 0.088 | 1 | 1 |
| electrons | (0, 0.5, 0) | 0.113 | 1 | 1 |
| electrons | (0.5, 0.5, 0) | 0.172 | 1 | 1 |

The highest valence band is 0.38 eV wide among the calculated points, and the lowest conduction band 0.13 eV.

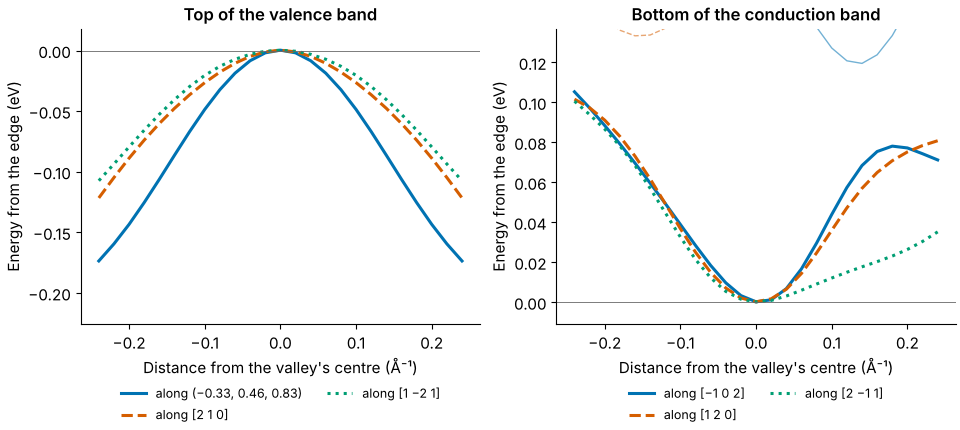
The interpolated bands of K7Na7Tl7Ag7Hg8O18 (S17) near each edge, in r²SCAN, along the three principal axes of that side's conductivity. Thick lines are the band at the edge, and thin ones any of the next three that come into view. The two panels have their own scales.

The band at the holes' edge, in eV from that edge, through k = (0, 0.5, 0.5):

| Distance (Å⁻¹) | Along (−0.33, 0.46, 0.83) | Along [2 1 0] | Along [1 −2 1] |
| --- | --- | --- | --- |
| −0.24 | −0.1736 | −0.1216 | −0.1074 |
| −0.22 | −0.1595 | −0.1048 | −0.0936 |
| −0.20 | −0.1434 | −0.0888 | −0.0795 |
| −0.18 | −0.1254 | −0.0739 | −0.0657 |
| −0.16 | −0.1062 | −0.0602 | −0.0526 |
| −0.14 | −0.0864 | −0.0477 | −0.0405 |
| −0.12 | −0.0669 | −0.0365 | −0.0297 |
| −0.10 | −0.0486 | −0.0265 | −0.0205 |
| −0.08 | −0.0323 | −0.0178 | −0.0130 |
| −0.06 | −0.0187 | −0.0105 | −0.0072 |
| −0.04 | −0.0084 | −0.0048 | −0.0031 |
| −0.02 | −0.0019 | −0.0011 | −0.0006 |
| 0.00 | 0.0003 | 0.0003 | 0.0003 |
| 0.02 | −0.0019 | −0.0011 | −0.0006 |
| 0.04 | −0.0084 | −0.0048 | −0.0031 |
| 0.06 | −0.0187 | −0.0105 | −0.0072 |
| 0.08 | −0.0323 | −0.0178 | −0.0130 |
| 0.10 | −0.0486 | −0.0265 | −0.0205 |
| 0.12 | −0.0669 | −0.0365 | −0.0297 |
| 0.14 | −0.0864 | −0.0477 | −0.0405 |
| 0.16 | −0.1062 | −0.0602 | −0.0526 |
| 0.18 | −0.1254 | −0.0739 | −0.0657 |
| 0.20 | −0.1434 | −0.0888 | −0.0795 |
| 0.22 | −0.1595 | −0.1048 | −0.0936 |
| 0.24 | −0.1736 | −0.1216 | −0.1074 |

Its rise is its mean move away from the gap at ±0.04 Å⁻¹, and a parabola has m/mₑ = 3.81 eV Å² × k² over that rise. These masses are the fitted series' at this one point, and the next section's average over all the warm carriers.

| Along | Rise (meV) | Mass (mₑ) |
| --- | --- | --- |
| (−0.33, 0.46, 0.83) | 8.70 | 0.70 |
| [2 1 0] | 5.10 | 1.2 |
| [1 −2 1] | 3.40 | 1.8 |

The band at the electrons' edge, in eV from that edge, through k = (0.104, −0.139, 0.361):

| Distance (Å⁻¹) | Along [−1 0 2] | Along [1 2 0] | Along [2 −1 1] |
| --- | --- | --- | --- |
| −0.24 | 0.1053 | 0.1016 | 0.1006 |
| −0.22 | 0.0972 | 0.0973 | 0.0939 |
| −0.20 | 0.0884 | 0.0911 | 0.0866 |
| −0.18 | 0.0792 | 0.0830 | 0.0782 |
| −0.16 | 0.0696 | 0.0731 | 0.0684 |
| −0.14 | 0.0596 | 0.0617 | 0.0570 |
| −0.12 | 0.0494 | 0.0493 | 0.0448 |
| −0.10 | 0.0389 | 0.0368 | 0.0326 |
| −0.08 | 0.0284 | 0.0250 | 0.0214 |
| −0.06 | 0.0184 | 0.0149 | 0.0122 |
| −0.04 | 0.0097 | 0.0071 | 0.0054 |
| −0.02 | 0.0033 | 0.0021 | 0.0015 |
| 0.00 | 0.0002 | 0.0002 | 0.0002 |
| 0.02 | 0.0012 | 0.0017 | 0.0009 |
| 0.04 | 0.0068 | 0.0065 | 0.0031 |
| 0.06 | 0.0167 | 0.0144 | 0.0060 |
| 0.08 | 0.0296 | 0.0247 | 0.0091 |
| 0.10 | 0.0439 | 0.0360 | 0.0121 |
| 0.12 | 0.0574 | 0.0472 | 0.0150 |
| 0.14 | 0.0684 | 0.0570 | 0.0177 |
| 0.16 | 0.0754 | 0.0649 | 0.0203 |
| 0.18 | 0.0781 | 0.0708 | 0.0231 |
| 0.20 | 0.0772 | 0.0752 | 0.0264 |
| 0.22 | 0.0743 | 0.0784 | 0.0304 |
| 0.24 | 0.0712 | 0.0808 | 0.0352 |

Its rises and masses are found in the same way.

| Along | Rise (meV) | Mass (mₑ) |
| --- | --- | --- |
| [−1 0 2] | 8.05 | 0.76 |
| [1 2 0] | 6.60 | 0.92 |
| [2 −1 1] | 4.05 | 1.5 |

### Effective masses

The mass that counts for conduction averages over every valley and band that the carriers occupy. With one time τ between collisions, σ = ne²τ/m, so the calculated σ/τ and n give the tensor 1/m without any knowledge of τ.

For holes at 300 K, BoltzTraP2 returned these densities and conductivities, with σ/τ in 10¹⁶ S/(m s):

| Fermi level into the band (eV) | Holes per cm³ | xx | xy | xz | yy | yz | zz |
| --- | --- | --- | --- | --- | --- | --- | --- |
| −0.220 | 1.11×10¹⁶ | 0.0156 | −0.0007 | −0.0030 | 0.0152 | 0.0046 | 0.0202 |
| −0.200 | 2.40×10¹⁶ | 0.0338 | −0.0014 | −0.0065 | 0.0330 | 0.0099 | 0.0438 |
| −0.180 | 5.20×10¹⁶ | 0.0733 | −0.0031 | −0.0142 | 0.0716 | 0.0215 | 0.0950 |
| −0.160 | 1.13×10¹⁷ | 0.1588 | −0.0068 | −0.0307 | 0.1551 | 0.0465 | 0.2059 |
| −0.140 | 2.44×10¹⁷ | 0.3440 | −0.0147 | −0.0665 | 0.3359 | 0.1008 | 0.4459 |
| −0.120 | 5.28×10¹⁷ | 0.7442 | −0.0317 | −0.1436 | 0.7266 | 0.2181 | 0.9650 |
| −0.100 | 1.14×10¹⁸ | 1.6067 | −0.0680 | −0.3087 | 1.5680 | 0.4709 | 2.0843 |
| −0.080 | 2.46×10¹⁸ | 3.4529 | −0.1441 | −0.6574 | 3.3667 | 1.0120 | 4.4833 |
| −0.060 | 5.25×10¹⁸ | 7.3505 | −0.2980 | −1.3720 | 7.1530 | 2.1543 | 9.5613 |
| −0.040 | 1.11×10¹⁹ | 15.3542 | −0.5838 | −2.7484 | 14.8814 | 4.5006 | 20.0462 |
| −0.020 | 2.27×10¹⁹ | 30.9775 | −1.0196 | −5.0796 | 29.7815 | 9.0875 | 40.7285 |
| 0.000 | 4.48×10¹⁹ | 59.1093 | −1.3703 | −8.0879 | 55.9669 | 17.3977 | 78.6559 |
| +0.020 | 8.31×10¹⁹ | 104.7110 | −0.6620 | −9.7422 | 96.5700 | 31.1303 | 141.8460 |

Between those rows, the 1.0×10¹⁷ holes per cm³ of a net doping of 10¹⁷ have this σ/τ, in the same unit:

```
    0.1411    -0.0060    -0.0273
   -0.0060     0.1378     0.0413
   -0.0273     0.0413     0.1829
```

Dividing by ne²/mₑ = 0.2818, also in that unit, gives 1/m in 1/mₑ:

```
    0.501    -0.021    -0.097
   -0.021     0.489     0.147
   -0.097     0.147     0.649
```

Its principal masses are 1.3 along (−0.33, 0.46, 0.82), 2.1 along [2 1 0] and 2.6 along [−1 2 −1]. The conductivity mass of grains side by side is their harmonic mean, 1.83 mₑ. The Fermi level lies 0.163 eV from the edge, inside the gap, where one parabolic band of free electrons would hold 4.57×10¹⁶ per cm³. The density-of-states mass is therefore (1.00×10¹⁷/4.57×10¹⁶)^(2/3) = 1.69 mₑ.

With four different tenths of the k-points left out of the fit, though never the two at the edges, the conductivity mass is 1.863, 1.829, 1.824 and 1.852. Its largest change, 0.032 mₑ, is taken as the error from the sampling.

For electrons at 300 K, BoltzTraP2 returned these densities and conductivities, with σ/τ in 10¹⁶ S/(m s):

| Fermi level into the band (eV) | Electrons per cm³ | xx | xy | xz | yy | yz | zz |
| --- | --- | --- | --- | --- | --- | --- | --- |
| −0.238 | 1.44×10¹⁶ | 0.0129 | 0.0013 | −0.0043 | 0.0144 | 0.0026 | 0.0211 |
| −0.218 | 3.11×10¹⁶ | 0.0279 | 0.0027 | −0.0094 | 0.0312 | 0.0057 | 0.0458 |
| −0.198 | 6.75×10¹⁶ | 0.0606 | 0.0059 | −0.0204 | 0.0676 | 0.0123 | 0.0994 |
| −0.178 | 1.46×10¹⁷ | 0.1312 | 0.0129 | −0.0442 | 0.1464 | 0.0267 | 0.2153 |
| −0.158 | 3.17×10¹⁷ | 0.2843 | 0.0279 | −0.0957 | 0.3171 | 0.0578 | 0.4665 |
| −0.138 | 6.87×10¹⁷ | 0.6157 | 0.0604 | −0.2072 | 0.6866 | 0.1252 | 1.0101 |
| −0.118 | 1.49×10¹⁸ | 1.3319 | 0.1308 | −0.4479 | 1.4846 | 0.2708 | 2.1847 |
| −0.098 | 3.21×10¹⁸ | 2.8743 | 0.2824 | −0.9648 | 3.2002 | 0.5843 | 4.7130 |
| −0.078 | 6.92×10¹⁸ | 6.1712 | 0.6072 | −2.0638 | 6.8551 | 1.2544 | 10.1114 |
| −0.058 | 1.48×10¹⁹ | 13.1108 | 1.2941 | −4.3498 | 14.4919 | 2.6640 | 21.4457 |
| −0.038 | 3.12×10¹⁹ | 27.2717 | 2.7081 | −8.9009 | 29.8359 | 5.5361 | 44.4453 |
| −0.018 | 6.40×10¹⁹ | 54.5536 | 5.4759 | −17.2371 | 58.4667 | 11.0436 | 88.1943 |

Between those rows, the 1.0×10¹⁷ electrons per cm³ of a net doping of 10¹⁷ have this σ/τ, in the same unit:

```
    0.0897     0.0088    -0.0302
    0.0088     0.1001     0.0182
   -0.0302     0.0182     0.1472
```

Dividing by ne²/mₑ = 0.2818, also in that unit, gives 1/m in 1/mₑ:

```
    0.318     0.031    -0.107
    0.031     0.355     0.065
   -0.107     0.065     0.522
```

Its principal masses are 1.7 along [−1 0 2], 2.7 along [1 2 0] and 4.1 along [2 −1 1]. The conductivity mass of grains side by side is their harmonic mean, 2.51 mₑ. The Fermi level lies 0.188 eV from the edge, inside the gap, where one parabolic band of free electrons would hold 1.75×10¹⁶ per cm³. The density-of-states mass is therefore (1.00×10¹⁷/1.75×10¹⁶)^(2/3) = 3.20 mₑ.

With four different tenths of the k-points left out of the fit, though never the two at the edges, the conductivity mass is 2.563, 2.416, 2.577 and 2.622. Its largest change, 0.11 mₑ, is taken as the error from the sampling. BoltzTraP2's four fits and sums, for both carriers, took 7 s on 4 CPUs (AMD EPYC).

Hotter carriers reach further from the edge, where a band is no longer a parabola and other valleys begin:

| Carriers | T (K) | Lightest | Middle | Heaviest | Conductivity mass | Density-of-states mass |
| --- | --- | --- | --- | --- | --- | --- |
| holes | 300 | 1.30 | 2.09 | 2.56 | 1.83 | 1.69 |
| holes | 600 | 1.92 | 2.94 | 4.50 | 2.77 | 2.03 |
| holes | 900 | 2.42 | 3.91 | 6.56 | 3.65 | 2.09 |
| electrons | 300 | 1.73 | 2.68 | 4.10 | 2.51 | 3.20 |
| electrons | 600 | 3.48 | 4.97 | 7.51 | 4.82 | 3.55 |
| electrons | 900 | 5.19 | 6.64 | 11.6 | 6.99 | 3.42 |

### The undoped crystal

A band holds carriers as N = 2(m kT/2πħ²)^(3/2) levels at its edge would, with m the density-of-states mass above. Heat then excites nᵢ = √(N_c N_v) exp(−E_g/2kT) of each kind. The gap is 0.912 + 0.526 = 1.438 eV, with the correction from the dielectric-dependent hybrid of r²SCAN, and is kept at its value for atoms at rest. Hybrids differ in how much exact exchange they mix in, and so in the gap. In the calculation of this polymorph's optics, HSE06 widens it by 1.239 − 0.929 = 0.310 eV. That would multiply nᵢ at 300 K by exp((0.526 − 0.310) eV/2kT), which is about 65, and shows how uncertain nᵢ is.

| T (K) | N_c (per cm³) | N_v (per cm³) | E_g/2kT | nᵢ (per cm³) | Fermi level above the valence top (eV) |
| --- | --- | --- | --- | --- | --- |
| 300 | 1.44×10²⁰ | 5.49×10¹⁹ | 27.81 | 7.40×10⁷ | 0.707 |
| 600 | 4.75×10²⁰ | 2.05×10²⁰ | 13.91 | 2.85×10¹⁴ | 0.697 |
| 900 | 8.25×10²⁰ | 3.94×10²⁰ | 9.27 | 5.37×10¹⁶ | 0.690 |

### The Hall effect

With one kind of carrier alone, a Hall measurement gives n/r in place of the carriers' density n. With one time between collisions, the factor r is 1 for a single parabolic band, and departs from it where bands are warped or where light and heavy carriers conduct together. The sums were taken on a mesh of 55×49×45. For each carrier, S is the sum of v²(−∂f/∂E) along an axis, in 1/mₑ, and A is that of the slopes times the band's curvature in the plane of two axes, in 1/mₑ². For a field along axis 3, r₃ = A₁₂/(S₁S₂), and likewise for the others. None is given where the carriers would have to move along an axis with a mass over 3, since they would hop. A time that changes with energy would raise r. The fit and these sums took 4 s on 16 CPUs (AMD EPYC).

For holes, axes 1, 2 and 3 lie along (−0.33, 0.46, 0.82), [2 1 0] and [1 −2 1].

| T (K) | Per cm³ | S₁ | S₂ | S₃ | A₂₃ | A₁₃ | A₁₂ | r₁ | r₂ | r₃ |
| --- | --- | --- | --- | --- | --- | --- | --- | --- | --- | --- |
| 300 | 10¹⁷ | 0.7693 | 0.4786 | 0.3903 | 0.1761 | 0.2595 | 0.2473 | 0.94 | 0.86 | 0.67 |
| 300 | 10¹⁹ | 0.7552 | 0.4733 | 0.3850 | 0.1709 | 0.2483 | 0.2316 | 0.94 | 0.85 | 0.65 |
| 300 | 10²⁰ | 0.6558 | 0.4380 | 0.3427 | 0.1325 | 0.1687 | 0.1261 | 0.89 | 0.75 | 0.44 |
| 600 | 10¹⁷ | 0.4782 | 0.3629 | 0.2430 | 0.06117 | 0.07207 | 0.01515 | 0.71 | 0.64 | 0.09 |
| 600 | 10¹⁹ | 0.4745 | 0.3614 | 0.2411 | 0.05971 | 0.06968 | 0.01220 | 0.70 | 0.63 | 0.07 |
| 600 | 10²⁰ | 0.4437 | 0.3490 | 0.2251 | 0.04754 | 0.05062 | −0.01103 | 0.63 | 0.53 | −0.07 |
| 900 | 10¹⁷ | 0.3486 | 0.2964 | 0.1768 | 0.02070 | 0.02254 | −0.03336 | 0.41 | 0.39 | −0.34 |
| 900 | 10¹⁹ | 0.3467 | 0.2955 | 0.1759 | 0.02007 | 0.02169 | −0.03428 | 0.41 | 0.38 | −0.35 |
| 900 | 10²⁰ | 0.3306 | 0.2877 | 0.1675 | 0.01461 | 0.01462 | −0.04182 | 0.32 | 0.28 | −0.46 |

For electrons, axes 1, 2 and 3 lie along [−1 0 2], [1 2 0] and [2 −1 1].

| T (K) | Per cm³ | S₁ | S₂ | S₃ | A₂₃ | A₁₃ | A₁₂ | r₃ |
| --- | --- | --- | --- | --- | --- | --- | --- | --- |
| 300 | 10¹⁷ | 0.5786 | 0.3729 | 0.2441 | 0.08919 | 0.1175 | 0.2343 | 1.09 |
| 300 | 10¹⁹ | 0.5722 | 0.3683 | 0.2421 | 0.08666 | 0.1149 | 0.2283 | 1.08 |
| 300 | 10²⁰ | 0.5189 | 0.3314 | 0.2254 | 0.06695 | 0.09536 | 0.1814 | 1.05 |
| 600 | 10¹⁷ | 0.2872 | 0.1863 | 0.1484 | 0.02418 | 0.04221 | 0.06945 | 1.30 |
| 600 | 10¹⁹ | 0.2853 | 0.1851 | 0.1478 | 0.02378 | 0.04173 | 0.06842 | 1.30 |
| 600 | 10²⁰ | 0.2693 | 0.1749 | 0.1426 | 0.02037 | 0.03772 | 0.05971 | 1.27 |
| 900 | 10¹⁷ | 0.1921 | 0.1252 | 0.1118 | 0.01097 | 0.02074 | 0.03127 | 1.30 |
| 900 | 10¹⁹ | 0.1913 | 0.1247 | 0.1115 | 0.01084 | 0.02054 | 0.03090 | 1.30 |
| 900 | 10²⁰ | 0.1838 | 0.1199 | 0.1087 | 0.009675 | 0.01883 | 0.02765 | 1.26 |

### Limits

A mass's error bar is its largest change when a tenth of the k-points is left out of the fit. That covers the sampling alone, and not the functional or the model. Along [2 −1 1] the electrons' mass is over 3, so their motion that way would be by hopping, and band transport's values along it aren't to be believed. Spin–orbit coupling is left out of S17, though heavy elements make up much of a band edge in the run that relaxed the cell, so that side's mass is uncertain. No Boltzmann mobility is given. It would need the static permittivity and the elastic constants of this cell from DFT. Whether the crystal can be doped is a question for its defects.

## Thermoelectric transport in K7Na7Tl7Ag7Hg8O18 (S17)

The bands are VASP's, in r²SCAN, with a Hubbard U where the polymorph has one.

The values are those of state S17, which stands for the polymorph. The bands, and any rates of scattering, are those of the calculation of the carriers.

### From the bands alone

The Seebeck coefficient S is the mean entropy that a carrier takes with it, over its charge. It depends on how the time between collisions changes with energy, and not on its size, so with few carriers, all of one kind, the bands nearly settle it. Rigid bands are filled to each doping. Two simple models show how much it hangs on the scattering: one time for all carriers, and a rate in proportion to the density of states, as sound waves give. σ/τ is the conductivity for each second of that one time. A mean S is tr(σS)/tr σ, in which each direction counts by its conductivity, so off-diagonal terms can put it outside the three entries shown. The second model's rate can turn the sign of S, which is that model's doing and no prediction. Where heat excites about as many carriers as the doping gives, electrons and holes cancel in S, which then hangs on the gap and on the ratio of their times.

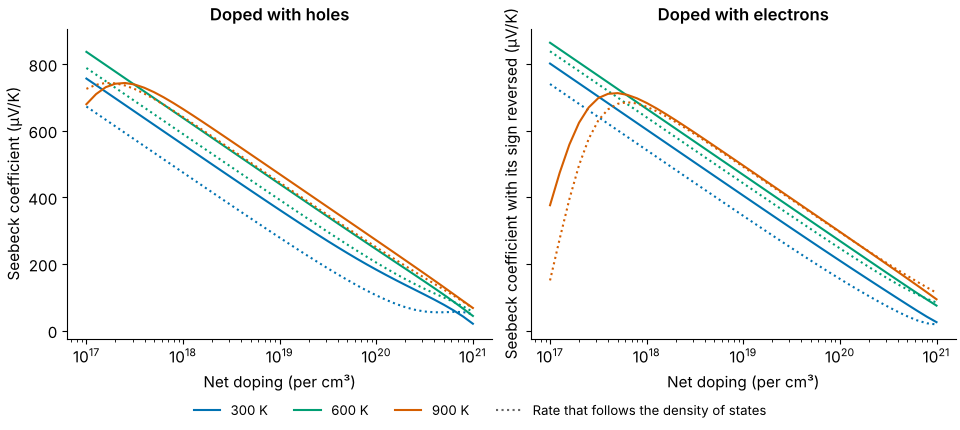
The Seebeck coefficient of K7Na7Tl7Ag7Hg8O18 (S17) from its bands alone, for grains side by side. Solid lines give every carrier the same time between collisions, and dotted ones a rate of scattering in proportion to the density of states.

With holes, BoltzTraP2's sums give the following, with S in μV/K:

| T (K) | Net doping per cm³ | Fermi level into the band (eV) | S xx | S yy | S zz | Mean S | Mean S in the second model | σ/τ (S/(m s)) |
| --- | --- | --- | --- | --- | --- | --- | --- | --- |
| 300 | 10¹⁷ | −0.163 | +763 | +734 | +776 | +756 | +672 | 1.54×10¹⁵ |
| 300 | 3×10¹⁷ | −0.135 | +668 | +640 | +681 | +662 | +578 | 4.62×10¹⁵ |
| 300 | 10¹⁸ | −0.103 | +565 | +536 | +578 | +558 | +474 | 1.54×10¹⁶ |
| 300 | 3×10¹⁸ | −0.075 | +470 | +442 | +484 | +464 | +380 | 4.60×10¹⁶ |
| 300 | 10¹⁹ | −0.043 | +368 | +340 | +381 | +362 | +279 | 1.52×10¹⁷ |
| 300 | 3×10¹⁹ | −0.012 | +278 | +249 | +290 | +272 | +190 | 4.42×10¹⁷ |
| 300 | 10²⁰ | +0.026 | +188 | +157 | +197 | +183 | +106 | 1.35×10¹⁸ |
| 300 | 3×10²⁰ | +0.071 | +115 | +82 | +118 | +111 | +58 | 3.39×10¹⁸ |
| 300 | 10²¹ | +0.150 | +19 | +7 | +19 | +21 | +49 | 7.32×10¹⁸ |
| 600 | 10¹⁷ | −0.394 | +841 | +813 | +842 | +837 | +788 | 1.02×10¹⁵ |
| 600 | 3×10¹⁷ | −0.338 | +747 | +718 | +748 | +742 | +694 | 3.05×10¹⁵ |
| 600 | 10¹⁸ | −0.275 | +643 | +614 | +644 | +638 | +590 | 1.02×10¹⁶ |
| 600 | 3×10¹⁸ | −0.218 | +548 | +520 | +549 | +544 | +495 | 3.05×10¹⁶ |
| 600 | 10¹⁹ | −0.156 | +445 | +416 | +446 | +440 | +392 | 1.01×10¹⁷ |
| 600 | 3×10¹⁹ | −0.097 | +351 | +322 | +351 | +346 | +300 | 3.00×10¹⁷ |
| 600 | 10²⁰ | −0.031 | +248 | +220 | +248 | +244 | +204 | 9.56×10¹⁷ |
| 600 | 3×10²⁰ | +0.039 | +156 | +129 | +153 | +152 | +128 | 2.56×10¹⁸ |
| 600 | 10²¹ | +0.150 | +53 | +29 | +38 | +44 | +56 | 5.88×10¹⁸ |
| 900 | 10¹⁷ | −0.626 | +668 | +658 | +680 | +679 | +726 | 1.05×10¹⁵ |
| 900 | 3×10¹⁷ | −0.555 | +743 | +721 | +739 | +740 | +728 | 2.43×10¹⁵ |
| 900 | 10¹⁸ | −0.463 | +672 | +646 | +664 | +665 | +641 | 7.75×10¹⁵ |
| 900 | 3×10¹⁸ | −0.378 | +580 | +554 | +573 | +573 | +548 | 2.31×10¹⁶ |
| 900 | 10¹⁹ | −0.284 | +477 | +451 | +469 | +470 | +445 | 7.69×10¹⁶ |
| 900 | 3×10¹⁹ | −0.198 | +382 | +356 | +374 | +375 | +351 | 2.28×10¹⁷ |
| 900 | 10²⁰ | −0.100 | +278 | +253 | +270 | +271 | +250 | 7.38×10¹⁷ |
| 900 | 3×10²⁰ | −0.003 | +184 | +159 | +173 | +175 | +162 | 2.03×10¹⁸ |
| 900 | 10²¹ | +0.139 | +83 | +58 | +59 | +68 | +67 | 4.96×10¹⁸ |

With four different tenths of the k-points left out of the fit, the mean S at 300 K and 10¹⁹ holes per cm³ is +361.6, +361.9, +360.8 and +362.7.

With electrons, BoltzTraP2's sums give the following, with S in μV/K:

| T (K) | Net doping per cm³ | Fermi level into the band (eV) | S xx | S yy | S zz | Mean S | Mean S in the second model | σ/τ (S/(m s)) |
| --- | --- | --- | --- | --- | --- | --- | --- | --- |
| 300 | 10¹⁷ | −0.188 | −825 | −784 | −803 | −801 | −740 | 1.12×10¹⁵ |
| 300 | 3×10¹⁷ | −0.160 | −730 | −689 | −709 | −707 | −645 | 3.37×10¹⁵ |
| 300 | 10¹⁸ | −0.128 | −627 | −585 | −605 | −603 | −542 | 1.12×10¹⁶ |
| 300 | 3×10¹⁸ | −0.100 | −532 | −491 | −510 | −509 | −447 | 3.36×10¹⁶ |
| 300 | 10¹⁹ | −0.068 | −429 | −387 | −407 | −405 | −344 | 1.11×10¹⁷ |
| 300 | 3×10¹⁹ | −0.039 | −335 | −293 | −312 | −311 | −252 | 3.26×10¹⁷ |
| 300 | 10²⁰ | −0.005 | −235 | −191 | −210 | −210 | −155 | 1.01×10¹⁸ |
| 300 | 3×10²⁰ | +0.031 | −147 | −99 | −117 | −119 | −75 | 2.49×10¹⁸ |
| 300 | 10²¹ | +0.088 | −62 | +2 | −12 | −25 | −18 | 4.48×10¹⁸ |
| 600 | 10¹⁷ | −0.438 | −891 | −841 | −860 | −864 | −838 | 5.84×10¹⁴ |
| 600 | 3×10¹⁷ | −0.381 | −796 | −746 | −765 | −769 | −744 | 1.75×10¹⁵ |
| 600 | 10¹⁸ | −0.319 | −693 | −643 | −662 | −666 | −640 | 5.84×10¹⁵ |
| 600 | 3×10¹⁸ | −0.262 | −598 | −548 | −567 | −571 | −545 | 1.75×10¹⁶ |
| 600 | 10¹⁹ | −0.199 | −494 | −444 | −463 | −467 | −442 | 5.81×10¹⁶ |
| 600 | 3×10¹⁹ | −0.142 | −400 | −349 | −368 | −373 | −348 | 1.72×10¹⁷ |
| 600 | 10²⁰ | −0.077 | −297 | −245 | −264 | −269 | −247 | 5.51×10¹⁷ |
| 600 | 3×10²⁰ | −0.014 | −203 | −149 | −169 | −175 | −159 | 1.48×10¹⁸ |
| 600 | 10²¹ | +0.073 | −101 | −40 | −68 | −75 | −84 | 3.44×10¹⁸ |
| 900 | 10¹⁷ | −0.683 | −412 | −375 | −354 | −376 | −150 | 6.79×10¹⁴ |
| 900 | 3×10¹⁷ | −0.612 | −716 | −674 | −682 | −692 | −620 | 1.32×10¹⁵ |
| 900 | 10¹⁸ | −0.521 | −704 | −660 | −679 | −683 | −672 | 4.06×10¹⁵ |
| 900 | 3×10¹⁸ | −0.436 | −618 | −575 | −594 | −598 | −593 | 1.21×10¹⁶ |
| 900 | 10¹⁹ | −0.342 | −516 | −472 | −492 | −495 | −492 | 4.02×10¹⁶ |
| 900 | 3×10¹⁹ | −0.256 | −421 | −377 | −397 | −400 | −397 | 1.19×10¹⁷ |
| 900 | 10²⁰ | −0.160 | −317 | −272 | −293 | −296 | −295 | 3.87×10¹⁷ |
| 900 | 3×10²⁰ | −0.068 | −221 | −176 | −197 | −201 | −204 | 1.08×10¹⁸ |
| 900 | 10²¹ | +0.053 | −110 | −65 | −91 | −94 | −113 | 2.76×10¹⁸ |

With four different tenths of the k-points left out of the fit, the mean S at 300 K and 10¹⁹ electrons per cm³ is −403.0, −400.0, −405.8 and −407.2.

### Limits

The error bar on a Seebeck coefficient from the bands alone is its largest change when a tenth of the k-points is left out of the fit. That covers the sampling alone, and not the functional or the model. Along [2 −1 1] the electrons' mass is over 3, so their motion that way would be by hopping, and band transport's values along it aren't to be believed. Spin–orbit coupling is left out of S17, though heavy elements make up much of a band edge in the run that relaxed the cell, so that side's mass is uncertain. No power factor is given. It would need the static permittivity and the elastic constants of this cell from DFT. The bands are taken as rigid, and as they are at 0 K. Whether the crystal can be doped so far, or survives these temperatures, isn't decided here.
